# Simulated properties of KSe5Br3N4O3, polymorph S4

The nominal charges in KSe5Br3N4O3 are K +1, Se +4, Br -1, N -3 and O -2. A structure search gave the polymorphs and their orderings their names. “The learned potential” is the interatomic potential of that search. Our DFT code, like VASP, is a plane-wave DFT code. These logs supplement a report on the compound, whose other calculations supply the inputs that aren't derived here.

S4, an ordered state, as relaxed in r²SCAN+rVV10 with no U, in fractional coordinates:
P1; a 7.885, b 9.608, c 10.812, α 83.2, β 88.9, γ 83.2
K 0.328 0.830 0.915
K 0.824 0.167 0.853
Se 0.528 0.198 0.093
Se 0.068 0.907 0.166
Se 0.830 0.816 0.835
Se 0.112 0.419 0.769
Se 0.992 0.544 0.017
Se 0.472 0.915 0.342
Se 0.183 0.012 0.316
Se 0.578 0.956 0.139
Se 0.442 0.193 0.673
Se 0.595 0.236 0.500
Br 0.778 0.275 0.183
Br 0.972 0.702 0.280
Br 0.281 0.005 0.639
Br 0.137 0.645 0.634
Br 0.839 0.066 0.529
Br 0.208 0.175 0.963
N 0.043 0.372 0.399
N 0.456 0.619 0.155
N 0.445 0.545 0.239
N 0.182 0.346 0.411
N 0.690 0.590 0.506
N 0.565 0.446 0.835
N 0.520 0.554 0.852
N 0.670 0.651 0.586
O 0.986 0.907 0.864
O 0.652 0.914 0.868
O 0.004 0.333 0.684
O 0.834 0.686 0.992
O 0.175 0.598 0.974
O 0.939 0.471 0.871
K has 7 or 8 Br/N/O at 2.66–3.83 Å; Se has 0 to 3 Br/O at 1.62–2.50 Å (uncounted ones from 1.99); N–N contacts of 1.10 Å; Se–Se contacts of 2.23–2.37 Å.
By those neighbours, the K polyhedra share corners and edges with one another and form chains; the Se polyhedra share corners with one another and form isolated groups. All the bonds between cations and anions together form isolated groups and sheets.

A calculation below may use another cell or other axes, or relax the structure again.

## Charges and bonding of KSe5Br3N4O3 in polymorph S4

It is one ordered structure, in space group P1.

Bader's analysis divides space at the surfaces across which the electron density has no gradient, so that each nucleus has a basin. The basins were found in the density of all electrons, rebuilt from the projector-augmented waves, with the weights of Yu and Trinkle in critic2. The smooth valence density was then added up in them, since a grid can't resolve the cusps at the nuclei.

The cell has 32 atoms, and these vectors in Å, which fix the axes x, y and z and all fractional coordinates: a₁ = (7.8848, 0.0342, 0.0402); a₂ = (1.0892, 9.5457, -0.0370); a₃ = (0.1506, 1.3080, 10.7313). The density is that of r²SCAN+rVV10 in VASP at 600 eV, on a 2×2×2 mesh of k-points, and is tabulated on a grid of 120×144×160 points.

```
       N       E                     dE             d eps       ncg     rms          rms(c)
DAV:   1    -0.357227042802E+03   -0.35723E+03   -0.41937E+00  2592   0.126E+01    0.183E+00
DAV:   2    -0.357167676879E+03    0.59366E-01   -0.44545E-01  3104   0.518E+00    0.981E-01
DAV:   3    -0.357169746462E+03   -0.20696E-02   -0.11120E-01  2992   0.130E+00    0.662E-01
DAV:   4    -0.357168157207E+03    0.15893E-02   -0.24723E-02  3584   0.132E+00    0.331E-01
DAV:   5    -0.357165455133E+03    0.27021E-02   -0.96011E-03  3056   0.684E-01    0.126E-01
DAV:   6    -0.357165490368E+03   -0.35235E-04   -0.40548E-03  3488   0.265E-01    0.762E-02
DAV:   7    -0.357165242540E+03    0.24783E-03   -0.52872E-04  3296   0.196E-01    0.427E-02
DAV:   8    -0.357165147489E+03    0.95051E-04   -0.27785E-04  2888   0.826E-02    0.262E-02
DAV:   9    -0.357165127987E+03    0.19502E-04   -0.12802E-04  2992   0.571E-02    0.127E-02
DAV:  10    -0.357165132479E+03   -0.44921E-05   -0.41870E-05  2208   0.301E-02
   1 F= -.35716513E+03 E0= -.35716513E+03  d E =-.419889E-16
```

This is critic2's table, with the atoms in order of atomic number. Volumes are in bohr³, each of 0.14818 Å³. The last column has the valence electrons in each basin, and the columns cp, ncp and mult, which label the sites, aren't used. Nor are Pop and Lap, the sums of the whole density and its Laplacian, which the cusps spoil.

```
* Integrated atomic properties
# Integrable properties 1 to 4
# Id   cp   ncp   Name  Z   mult     Volume            Pop             Lap          electrons
  1    1    1      N    7   --   1.24500609E+02  7.00631416E+00 -6.24807860E-02  5.01013164E+00
  2    2    2      N    7   --   1.25351700E+02  7.04849921E+00 -5.06171507E-02  5.04291722E+00
  3    3    3      N    7   --   1.46941874E+02  6.95794816E+00 -8.28307138E-02  4.97947103E+00
  4    4    4      N    7   --   1.33847826E+02  7.01270791E+00  1.35225214E-02  5.01460813E+00
  5    5    5      N    7   --   1.41999199E+02  7.08579023E+00  1.82996281E-01  5.02012797E+00
  6    6    6      N    7   --   1.21140151E+02  7.00598925E+00  1.72872124E-02  5.01728897E+00
  7    7    7      N    7   --   1.21009100E+02  6.98770740E+00 -6.98663771E-03  5.00279314E+00
  8    8    8      N    7   --   1.41228261E+02  6.99134080E+00 -1.79950854E-02  5.00458559E+00
  9    9    9      O    8   --   1.18086429E+02  9.08454025E+00 -1.28665993E-02  7.09353489E+00
  10   10   10     O    8   --   1.26484353E+02  9.09529318E+00 -1.19862471E-01  7.08543534E+00
  11   11   11     O    8   --   1.29166356E+02  8.96228698E+00 -7.64624150E-02  6.98178787E+00
  12   12   12     O    8   --   1.09641917E+02  9.01071839E+00  5.55336983E-03  7.00384492E+00
  13   13   13     O    8   --   1.25468483E+02  9.23034430E+00 -1.16632163E+00  7.06517873E+00
  14   14   14     O    8   --   1.01255842E+02  8.99602555E+00 -1.87912009E-01  7.01144355E+00
  15   15   15     K    19  --   1.36973283E+02  1.74025410E+01 -2.97138453E-02  8.12344921E+00
  16   16   16     K    19  --   1.41026457E+02  1.79901399E+01  6.34856633E-01  8.12788203E+00
  17   17   17     Se   34  --   2.10694266E+02  3.25048319E+01 -4.06286043E-01  5.82538002E+00
  18   18   18     Se   34  --   1.95370721E+02  3.24324034E+01  4.34672993E-02  5.81208003E+00
  19   19   19     Se   34  --   1.20301017E+02  3.04549936E+01 -5.28655994E-04  4.09052803E+00
  20   20   20     Se   34  --   1.10524096E+02  3.10640221E+01  7.44951884E-01  4.34121807E+00
  21   21   21     Se   34  --   1.22189466E+02  3.12601045E+01  1.28646482E-01  4.04343777E+00
  22   22   22     Se   34  --   2.33008087E+02  3.26544961E+01  3.96753930E-02  6.01546426E+00
  23   23   23     Se   34  --   2.07972296E+02  3.29279534E+01 -6.84175353E-01  5.91969907E+00
  24   24   24     Se   34  --   1.94707309E+02  3.31050459E+01  2.17944336E-01  5.91380062E+00
  25   25   25     Se   34  --   1.95168145E+02  3.33105704E+01  5.35398443E-01  5.80552155E+00
  26   26   26     Se   34  --   2.18180124E+02  3.33880341E+01 -4.34362167E-02  5.71773761E+00
  27   27   27     Br   35  --   2.67744757E+02  3.41397021E+01  5.15555626E-02  7.32987992E+00
  28   28   28     Br   35  --   2.68623393E+02  3.49509178E+01  7.18811052E-02  7.23761887E+00
  29   29   29     Br   35  --   2.47486138E+02  3.47835064E+01 -9.46815443E-02  7.22717958E+00
  30   30   30     Br   35  --   3.03509869E+02  3.40012323E+01  2.08694176E-01  7.36606799E+00
  31   31   31     Br   35  --   2.62126956E+02  3.36340930E+01 -7.07572319E-02  7.21501504E+00
  32   32   32     Br   35  --   2.48805381E+02  4.85499129E+01  2.17483694E-01  7.55489144E+00
------------------------------------------------------------------------------------------------
  Sum                            5.45053386E+03  6.89030007E+02 -1.54266322E-11  1.96000000E+02
```

critic2 took 10.4 s, reading the grids included, with 16 threads (AMD EPYC).

The basins hold 196.000 of the cell's 196 valence electrons, and fill 807.69 of its 807.69 Å³. An atom's charge is the valence count that the calculation gives it, less the electrons N in its basin. Its radius is that of a sphere of the basin's volume.

| Site | Atoms | Fractional position | Valence | N | Charge (e) | Volume (Å³) | Radius (Å) |
| --- | --- | --- | --- | --- | --- | --- | --- |
| K1 | 1 | 0.328 0.830 0.915 | 9 | 8.123 | +0.877 | 20.30 | 1.69 |
| K2 | 1 | 0.824 0.167 0.853 | 9 | 8.128 | +0.872 | 20.90 | 1.71 |
| Se1 | 1 | 0.528 0.198 0.093 | 6 | 5.825 | +0.175 | 31.22 | 1.95 |
| Se2 | 1 | 0.068 0.907 0.166 | 6 | 5.812 | +0.188 | 28.95 | 1.90 |
| Se3 | 1 | 0.830 0.816 0.835 | 6 | 4.090 | +1.910 | 17.83 | 1.62 |
| Se4 | 1 | 0.112 0.419 0.769 | 6 | 4.341 | +1.659 | 16.38 | 1.58 |
| Se5 | 1 | 0.992 0.544 0.017 | 6 | 4.043 | +1.957 | 18.11 | 1.63 |
| Se6 | 1 | 0.472 0.915 0.342 | 6 | 6.016 | -0.016 | 34.53 | 2.02 |
| Se7 | 1 | 0.183 0.012 0.316 | 6 | 5.920 | +0.080 | 30.82 | 1.94 |
| Se8 | 1 | 0.578 0.956 0.139 | 6 | 5.914 | +0.086 | 28.85 | 1.90 |
| Se9 | 1 | 0.442 0.193 0.673 | 6 | 5.806 | +0.194 | 28.92 | 1.90 |
| Se10 | 1 | 0.595 0.236 0.500 | 6 | 5.718 | +0.282 | 32.33 | 1.98 |
| Br1 | 1 | 0.777 0.275 0.183 | 7 | 7.330 | -0.330 | 39.68 | 2.12 |
| Br2 | 1 | 0.972 0.702 0.280 | 7 | 7.238 | -0.238 | 39.81 | 2.12 |
| Br3 | 1 | 0.281 0.005 0.639 | 7 | 7.227 | -0.227 | 36.67 | 2.06 |
| Br4 | 1 | 0.137 0.645 0.634 | 7 | 7.366 | -0.366 | 44.98 | 2.21 |
| Br5 | 1 | 0.839 0.066 0.529 | 7 | 7.215 | -0.215 | 38.84 | 2.10 |
| Br6 | 1 | 0.208 0.175 0.963 | 7 | 7.555 | -0.555 | 36.87 | 2.06 |
| N1 | 1 | 0.043 0.372 0.399 | 5 | 5.010 | -0.010 | 18.45 | 1.64 |
| N2 | 1 | 0.456 0.619 0.155 | 5 | 5.043 | -0.043 | 18.58 | 1.64 |
| N3 | 1 | 0.445 0.545 0.239 | 5 | 4.979 | +0.021 | 21.77 | 1.73 |
| N4 | 1 | 0.182 0.346 0.411 | 5 | 5.015 | -0.015 | 19.83 | 1.68 |
| N5 | 1 | 0.690 0.590 0.506 | 5 | 5.020 | -0.020 | 21.04 | 1.71 |
| N6 | 1 | 0.565 0.446 0.835 | 5 | 5.017 | -0.017 | 17.95 | 1.62 |
| N7 | 1 | 0.520 0.554 0.852 | 5 | 5.003 | -0.003 | 17.93 | 1.62 |
| N8 | 1 | 0.670 0.651 0.586 | 5 | 5.005 | -0.005 | 20.93 | 1.71 |
| O1 | 1 | 0.986 0.907 0.864 | 6 | 7.093 | -1.093 | 17.50 | 1.61 |
| O2 | 1 | 0.652 0.914 0.868 | 6 | 7.085 | -1.085 | 18.74 | 1.65 |
| O3 | 1 | 0.004 0.333 0.684 | 6 | 6.982 | -0.982 | 19.14 | 1.66 |
| O4 | 1 | 0.834 0.686 0.992 | 6 | 7.004 | -1.004 | 16.25 | 1.57 |
| O5 | 1 | 0.175 0.598 0.974 | 6 | 7.065 | -1.065 | 18.59 | 1.64 |
| O6 | 1 | 0.939 0.471 0.871 | 6 | 7.011 | -1.011 | 15.00 | 1.53 |

For an error bar the charges were found again in r²SCAN with lighter settings: 500 eV, a 2×2×1 mesh, a grid of 96×120×128 points and no rVV10.

```
* Integrated atomic properties
# Integrable properties 1 to 4
# Id   cp   ncp   Name  Z   mult     Volume            Pop             Lap          electrons
  1    1    1      N    7   --   1.24259784E+02  7.03121890E+00  6.33568608E-02  4.99131275E+00
  2    2    2      N    7   --   1.25184653E+02  7.04394799E+00  2.92925454E-02  5.03150654E+00
  3    3    3      N    7   --   1.47352947E+02  6.93579098E+00 -1.12995044E-01  4.99033601E+00
  4    4    4      N    7   --   1.34178063E+02  6.96062779E+00  1.74244904E-01  5.03288035E+00
  5    5    5      N    7   --   1.41875790E+02  7.01142230E+00 -8.51301618E-02  4.99221489E+00
  6    6    6      N    7   --   1.21119146E+02  6.98903692E+00  2.15525718E-01  5.00793064E+00
  7    7    7      N    7   --   1.21127633E+02  7.02149863E+00 -1.62393182E-01  5.01162712E+00
  8    8    8      N    7   --   1.41590313E+02  7.06290615E+00 -1.62558219E-01  5.03174815E+00
  9    9    9      O    8   --   1.18061086E+02  9.03080725E+00  3.84287877E-01  7.09174678E+00
  10   10   10     O    8   --   1.26293003E+02  9.03654924E+00  3.18155018E-01  7.08361461E+00
  11   11   11     O    8   --   1.29181119E+02  8.92549098E+00  3.58731469E-02  6.98028313E+00
  12   12   12     O    8   --   1.09629994E+02  9.13556403E+00  6.68983601E-02  7.00488469E+00
  13   13   13     O    8   --   1.25378951E+02  9.07811565E+00 -2.27702905E-01  7.06268870E+00
  14   14   14     O    8   --   1.01269004E+02  8.94112345E+00 -1.45110439E+00  7.01139067E+00
  15   15   15     K    19  --   1.37082291E+02  1.73571451E+01 -2.30272286E-01  8.12266694E+00
  16   16   16     K    19  --   1.41213078E+02  2.22201358E+01  1.24499100E+00  8.12679641E+00
  17   17   17     Se   34  --   2.10734326E+02  3.24994191E+01 -5.93914976E-02  5.82587852E+00
  18   18   18     Se   34  --   1.95332468E+02  3.22319542E+01  1.06524356E-01  5.81282162E+00
  19   19   19     Se   34  --   1.20371147E+02  3.13881764E+01  1.65012415E-02  4.09358935E+00
  20   20   20     Se   34  --   1.10731431E+02  3.07587450E+01  1.68520515E-01  4.34434580E+00
  21   21   21     Se   34  --   1.22309871E+02  3.06944938E+01 -1.70861079E-01  4.04547424E+00
  22   22   22     Se   34  --   2.32880121E+02  3.30284722E+01  6.01645807E-02  6.01629175E+00
  23   23   23     Se   34  --   2.07673823E+02  3.22517249E+01  3.00805012E-02  5.91920447E+00
  24   24   24     Se   34  --   1.94559184E+02  3.23413085E+01 -4.60913583E-01  5.91301138E+00
  25   25   25     Se   34  --   1.94834117E+02  3.24783645E+01 -4.66832381E-02  5.80544262E+00
  26   26   26     Se   34  --   2.18103291E+02  3.51260311E+01  2.25441143E-02  5.71762679E+00
  27   27   27     Br   35  --   2.67696903E+02  3.37967132E+01 -9.10116927E-01  7.33090058E+00
  28   28   28     Br   35  --   2.68713568E+02  3.41135302E+01  1.12307447E-01  7.23800702E+00
  29   29   29     Br   35  --   2.47319793E+02  3.40178030E+01 -1.49246662E-01  7.22616731E+00
  30   30   30     Br   35  --   3.03482214E+02  3.40767803E+01 -8.83737816E-02  7.36669171E+00
  31   31   31     Br   35  --   2.62260878E+02  3.36211957E+01  9.62848542E-01  7.21493382E+00
  32   32   32     Br   35  --   2.48733870E+02  4.15982075E+01  3.05626226E-01  7.55598305E+00
------------------------------------------------------------------------------------------------
  Sum                            5.45053386E+03  6.83804301E+02 -6.79784007E-12  1.95999998E+02
```

critic2 took 4.3 s, reading the grids included, with 16 threads (Intel(R) Xeon(R) Processor @ 2.80GHz).

Then they were found with those settings in the hybrid HSE06.

```
       N       E                     dE             d eps       ncg     rms          rms(c)
DAV:   1    -0.202506216951E+03   -0.20251E+03   -0.27585E+00  1024   0.726E+00    0.138E+00
DAV:   2    -0.202565497020E+03   -0.59280E-01   -0.40590E-01  1564   0.293E+00    0.123E+00
DAV:   3    -0.202562442177E+03    0.30548E-02   -0.27795E-02  1536   0.613E-01    0.957E-01
DAV:   4    -0.202559124341E+03    0.33178E-02   -0.74510E-03  1444   0.298E-01    0.729E-01
DAV:   5    -0.202557625525E+03    0.14988E-02   -0.23716E-03  1052   0.184E-01    0.547E-01
DAV:   6    -0.202556865000E+03    0.76053E-03   -0.63919E-04   636   0.156E-01    0.410E-01
DAV:   7    -0.202556475349E+03    0.38965E-03   -0.63811E-04   624   0.161E-01    0.307E-01
DAV:   8    -0.202556298799E+03    0.17655E-03   -0.59568E-04   616   0.174E-01    0.229E-01
DAV:   9    -0.202556232753E+03    0.66046E-04   -0.53333E-04   564   0.159E-01    0.170E-01
DAV:  10    -0.202556219981E+03    0.12772E-04   -0.44086E-04   544   0.153E-01    0.126E-01
DAV:  11    -0.202556229523E+03   -0.95421E-05   -0.35090E-04   528   0.133E-01    0.931E-02
DAV:  12    -0.202556245364E+03   -0.15841E-04   -0.26286E-04   528   0.121E-01    0.686E-02
DAV:  13    -0.202556260801E+03   -0.15436E-04   -0.19388E-04   520   0.101E-01    0.500E-02
DAV:  14    -0.202556273280E+03   -0.12480E-04   -0.13803E-04   496   0.896E-02
   1 F= -.20255627E+03 E0= -.20255627E+03  d E =-.109860E-23
```

```
* Integrated atomic properties
# Integrable properties 1 to 4
# Id   cp   ncp   Name  Z   mult     Volume            Pop             Lap          electrons
  1    1    1      N    7   --   1.24405394E+02  7.03153695E+00  5.10254524E-02  4.99204138E+00
  2    2    2      N    7   --   1.25383153E+02  7.04219759E+00  4.00497471E-02  5.02996729E+00
  3    3    3      N    7   --   1.47777429E+02  6.93674771E+00 -1.03621311E-01  4.99177917E+00
  4    4    4      N    7   --   1.34535432E+02  6.96028735E+00  1.61477149E-01  5.03299192E+00
  5    5    5      N    7   --   1.42116351E+02  7.01155078E+00 -5.10609551E-02  4.99297436E+00
  6    6    6      N    7   --   1.21322632E+02  6.99049134E+00  2.12284299E-01  5.00943494E+00
  7    7    7      N    7   --   1.21266814E+02  7.01745710E+00 -1.32834775E-01  5.00758620E+00
  8    8    8      N    7   --   1.42031898E+02  7.06276605E+00 -1.44563270E-01  5.03210152E+00
  9    9    9      O    8   --   1.18446432E+02  9.05029324E+00  3.56563333E-01  7.11063561E+00
  10   10   10     O    8   --   1.26760678E+02  9.05688274E+00  3.15526488E-01  7.10337120E+00
  11   11   11     O    8   --   1.29640292E+02  8.94649203E+00  3.43728884E-02  7.00098243E+00
  12   12   12     O    8   --   1.10180378E+02  9.16374465E+00  9.80097253E-02  7.03248296E+00
  13   13   13     O    8   --   1.25772834E+02  9.09767556E+00 -2.37847986E-01  7.08185284E+00
  14   14   14     O    8   --   1.01668306E+02  8.96859186E+00 -1.45714897E+00  7.03808972E+00
  15   15   15     K    19  --   1.37121723E+02  1.73565068E+01 -2.49992540E-01  8.12177745E+00
  16   16   16     K    19  --   1.41295736E+02  2.22197325E+01  1.22460104E+00  8.12557957E+00
  17   17   17     Se   34  --   2.09964680E+02  3.24793867E+01 -4.04443090E-02  5.80595078E+00
  18   18   18     Se   34  --   1.94846802E+02  3.22157406E+01  1.33400615E-01  5.79669103E+00
  19   19   19     Se   34  --   1.18933937E+02  3.13414551E+01 -4.13795152E-02  4.04706550E+00
  20   20   20     Se   34  --   1.09439299E+02  3.07088167E+01  1.46824092E-01  4.29478720E+00
  21   21   21     Se   34  --   1.20854426E+02  3.06470540E+01 -1.60262187E-01  3.99866603E+00
  22   22   22     Se   34  --   2.32495012E+02  3.30260844E+01  5.00673110E-02  6.01398596E+00
  23   23   23     Se   34  --   2.07744329E+02  3.22558342E+01  4.37523290E-02  5.92323310E+00
  24   24   24     Se   34  --   1.94405928E+02  3.23379971E+01 -4.59795708E-01  5.90949961E+00
  25   25   25     Se   34  --   1.94437887E+02  3.24676113E+01  5.54178586E-02  5.79482345E+00
  26   26   26     Se   34  --   2.18024224E+02  3.51211986E+01  5.30511813E-03  5.71287049E+00
  27   27   27     Br   35  --   2.67836905E+02  3.38082407E+01 -9.00399598E-01  7.34221228E+00
  28   28   28     Br   35  --   2.68737913E+02  3.41236101E+01  1.22507848E-01  7.24844090E+00
  29   29   29     Br   35  --   2.47176073E+02  3.40201165E+01 -1.49051608E-01  7.22861762E+00
  30   30   30     Br   35  --   3.03650707E+02  3.40837319E+01 -9.11348384E-02  7.37406685E+00
  31   31   31     Br   35  --   2.62481063E+02  3.36276310E+01  9.17894165E-01  7.22155786E+00
  32   32   32     Br   35  --   2.49779191E+02  4.16272014E+01  2.50458114E-01  7.58388121E+00
------------------------------------------------------------------------------------------------
  Sum                            5.45053386E+03  6.83804665E+02 -4.61508609E-12  1.95999998E+02
```

The error bar is the root of the sum of the squares of the two changes in each element's mean. It covers the settings and the choice between these two functionals, and not the choice of how to divide space.

| Element | First run (e) | Lighter settings (e) | HSE06 (e) | ± |
| --- | --- | --- | --- | --- |
| K | +0.874 | +0.875 | +0.876 | 0.001 |
| Se | +0.652 | +0.651 | +0.670 | 0.020 |
| Br | -0.322 | -0.322 | -0.333 | 0.011 |
| N | -0.011 | -0.011 | -0.011 | 0.000 |
| O | -1.040 | -1.039 | -1.061 | 0.022 |

Hirshfeld's rule divides space otherwise. It shares the density at each point among the atoms in proportion to their free, neutral densities, and usually gives smaller charges. Here it was applied to the smooth valence density of the first run.

```
* Integrated atomic properties
# Integrable properties 1 to 4
# Id   cp   ncp   Name  Z   mult     Volume            Pop             Lap          electrons
  1    1    1      N    7   --   1.26517326E+02  7.00315760E+00 -3.05884787E-02  5.00675891E+00
  2    2    2      N    7   --   1.21897653E+02  6.99586378E+00 -1.54626737E-01  4.99027241E+00
  3    3    3      N    7   --   1.46365089E+02  6.97519641E+00 -3.20002990E-02  4.99668945E+00
  4    4    4      N    7   --   1.31880216E+02  7.00963784E+00 -7.15635780E-02  5.01135658E+00
  5    5    5      N    7   --   1.41894416E+02  7.06930969E+00 -4.82952686E-02  5.00349374E+00
  6    6    6      N    7   --   1.13591472E+02  6.96399751E+00 -2.01855338E-01  4.97532797E+00
  7    7    7      N    7   --   1.14699605E+02  6.94094898E+00 -1.42932631E-01  4.95611313E+00
  8    8    8      N    7   --   1.38676987E+02  6.99396457E+00 -7.23491492E-02  5.00715974E+00
  9    9    9      O    8   --   7.92475122E+01  8.33006180E+00 -1.75370918E+00  6.32083708E+00
  10   10   10     O    8   --   8.20961892E+01  8.34301914E+00 -1.77501564E+00  6.31501357E+00
  11   11   11     O    8   --   9.14163875E+01  8.26594803E+00 -1.52919020E+00  6.26510672E+00
  12   12   12     O    8   --   7.59519969E+01  8.25541401E+00 -1.99961356E+00  6.22811279E+00
  13   13   13     O    8   --   8.39402112E+01  8.49458456E+00 -1.67370818E+00  6.30960320E+00
  14   14   14     O    8   --   7.05312475E+01  8.21990334E+00 -2.07853212E+00  6.21502073E+00
  15   15   15     K    19  --   2.42654889E+02  1.81269785E+01  2.15963951E+00  8.83211201E+00
  16   16   16     K    19  --   2.40510072E+02  1.87066238E+01  2.07835038E+00  8.82596068E+00
  17   17   17     Se   34  --   2.13897317E+02  3.26038891E+01  2.04875317E-01  5.92899840E+00
  18   18   18     Se   34  --   1.98973377E+02  3.25130271E+01  1.86043615E-01  5.89768884E+00
  19   19   19     Se   34  --   1.80751873E+02  3.18941680E+01  3.14076867E+00  5.57702680E+00
  20   20   20     Se   34  --   1.65399218E+02  3.22692990E+01  2.53870284E+00  5.58199107E+00
  21   21   21     Se   34  --   1.87264860E+02  3.27191000E+01  3.24888630E+00  5.54671649E+00
  22   22   22     Se   34  --   2.34501678E+02  3.26406686E+01  3.69333789E-02  6.00207085E+00
  23   23   23     Se   34  --   2.14423775E+02  3.29706350E+01  1.13956556E-01  5.96267108E+00
  24   24   24     Se   34  --   1.96516382E+02  3.31093373E+01  6.50336666E-02  5.92132006E+00
  25   25   25     Se   34  --   1.99547487E+02  3.33830518E+01  1.69621969E-01  5.88281072E+00
  26   26   26     Se   34  --   2.31775869E+02  3.35214011E+01  3.02081532E-01  5.85389505E+00
  27   27   27     Br   35  --   2.38877428E+02  3.39223936E+01 -4.33285504E-01  7.11246500E+00
  28   28   28     Br   35  --   2.48786462E+02  3.47809126E+01 -2.95229926E-01  7.06645090E+00
  29   29   29     Br   35  --   2.21583494E+02  3.45661468E+01 -4.46793624E-01  7.01107949E+00
  30   30   30     Br   35  --   2.67609655E+02  3.37868683E+01 -3.97209586E-01  7.15164425E+00
  31   31   31     Br   35  --   2.39180238E+02  3.34461694E+01 -3.85778272E-01  7.02664901E+00
  32   32   32     Br   35  --   2.09573479E+02  4.82083294E+01 -7.22616478E-01  7.21758337E+00
------------------------------------------------------------------------------------------------
  Sum                            5.45053386E+03  6.89030007E+02 -1.69658398E-10  1.96000000E+02
```

critic2 took 15.1 s, reading the grids included, with 16 threads (AMD EPYC).

| Element | Valence | Mean N | Hirshfeld charge (e) | Bader charge (e) |
| --- | --- | --- | --- | --- |
| K | 9 | 8.829 | +0.171 | +0.874 |
| Se | 6 | 5.816 | +0.184 | +0.652 |
| Br | 7 | 7.098 | -0.098 | -0.322 |
| N | 5 | 4.993 | +0.007 | -0.011 |
| O | 6 | 6.276 | -0.276 | -1.040 |

The nominal charges are oxidation states that were assumed with the composition, and not calculated, so they need not be this structure's. Against them the mean Bader charges are K +0.87 for +1 (87%), Se +0.65 for +4 (16%), Br -0.32 for -1 (32%), N -0.01 for -3 (0%) and O -1.04 for -2 (52%).

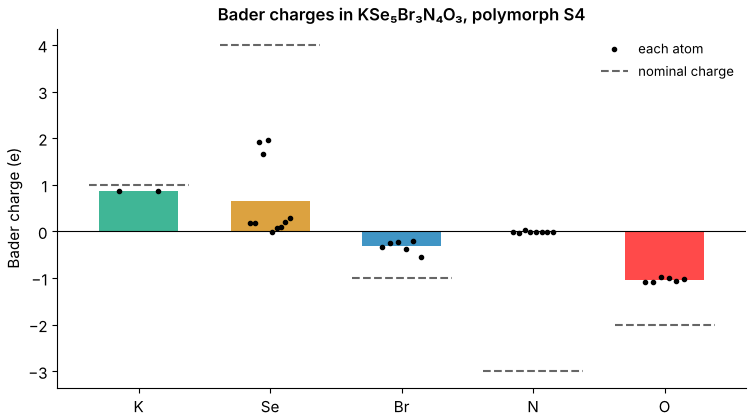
The Bader charge of each atom (dots) and each element's mean (bars), with the assumed nominal charges (dashed).

Neighbours are pairs with no third atom in the sphere that they span, and within 1.2 times either atom's nearest distance, with each distance scaled by the two covalent radii. A contact with under a fifth of the density of the densest one between the same elements is left out, as is one whose line dips twice. Along each pair's straight line the density of all electrons was interpolated, and its least value found. That lies close to the bond critical point of an unbent bond. It is low where closed shells touch, and higher where electrons are shared. Its place divides the distance into two radii.

| Pair | Distance (Å) | In the cell | Least density (e/Å³) | First radius (Å) | Second radius (Å) |
| --- | --- | --- | --- | --- | --- |
| N1–N4 | 1.097 | 1 | 4.807 | 0.55 | 0.55 |
| N2–N3 | 1.097 | 1 | 4.808 | 0.55 | 0.55 |
| N6–N7 | 1.097 | 1 | 4.804 | 0.55 | 0.55 |
| N5–N8 | 1.098 | 1 | 4.808 | 0.55 | 0.55 |
| Se4–O3 | 1.618 | 1 | 1.708 | 0.78 | 0.84 |
| Se5–O5 | 1.630 | 1 | 1.667 | 0.78 | 0.85 |
| Se3–O1 | 1.647 | 1 | 1.606 | 0.79 | 0.86 |
| Se3–O2 | 1.651 | 1 | 1.593 | 0.79 | 0.86 |
| Se5–O4 | 1.732 | 1 | 1.343 | 0.83 | 0.90 |
| Se4–O6 | 1.801 | 1 | 1.150 | 0.86 | 0.94 |
| Se5–O6 | 1.875 | 1 | 0.996 | 0.90 | 0.98 |
| Se3–O4 | 1.988 | 1 | 0.772 | 0.97 | 1.01 |
| Se10–Se9 | 2.231 | 1 | 0.837 | 1.12 | 1.12 |
| Se2–Se7 | 2.267 | 1 | 0.786 | 1.13 | 1.13 |
| Se1–Se8 | 2.303 | 1 | 0.744 | 1.15 | 1.15 |
| Se6–Se8 | 2.344 | 1 | 0.697 | 1.17 | 1.17 |
| Se6–Se7 | 2.366 | 1 | 0.670 | 1.18 | 1.18 |
| Se10–Br5 | 2.367 | 1 | 0.655 | 1.14 | 1.23 |
| Se2–Br2 | 2.387 | 1 | 0.628 | 1.15 | 1.24 |
| Se9–Br3 | 2.387 | 1 | 0.629 | 1.15 | 1.24 |
| Se1–Br1 | 2.440 | 1 | 0.563 | 1.15 | 1.29 |
| Se4–Br4 | 2.504 | 1 | 0.527 | 1.20 | 1.30 |
| K2–O1 | 2.663 | 1 | 0.133 | 1.36 | 1.30 |
| K1–O5 | 2.664 | 1 | 0.118 | 1.36 | 1.31 |
| K1–O1 | 2.757 | 1 | 0.099 | 1.41 | 1.35 |
| K2–O3 | 2.762 | 1 | 0.103 | 1.41 | 1.35 |
| K1–O2 | 2.785 | 1 | 0.095 | 1.42 | 1.36 |
| K2–O2 | 2.913 | 1 | 0.078 | 1.46 | 1.46 |
| K2–O6 | 3.186 | 1 | 0.041 | 1.59 | 1.59 |
| K1–Br3 | 3.258 | 1 | 0.074 | 1.50 | 1.76 |
| K2–Br6 | 3.288 | 1 | 0.071 | 1.51 | 1.78 |
| K1–Br6 | 3.426 | 1 | 0.054 | 1.54 | 1.88 |
| K2–Br5 | 3.738 | 1 | 0.028 | 1.68 | 2.06 |
| K2–Br1 | 3.830 | 1 | 0.026 | 1.72 | 2.11 |
| K1–Se2 | 3.466 | 1 | 0.051 | 1.56 | 1.91 |
| K2–Se1 | 3.478 | 1 | 0.057 | 1.57 | 1.91 |
| K1–Se8 | 3.551 | 1 | 0.044 | 1.60 | 1.95 |
| K2–Se9 | 3.583 | 1 | 0.039 | 1.61 | 1.97 |
| K1–N7 | 3.039 | 1 | 0.054 | 1.52 | 1.52 |
| K2–N6 | 3.158 | 1 | 0.041 | 1.58 | 1.58 |
| K1–N2 | 3.197 | 1 | 0.037 | 1.60 | 1.60 |

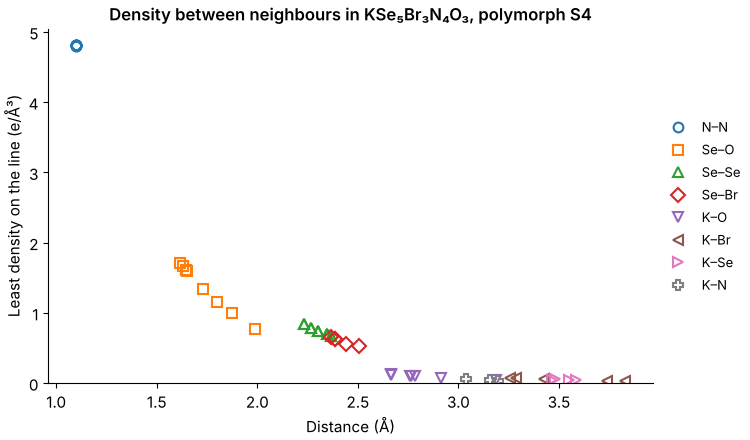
The least electron density on the straight line between each pair of neighbours, against their distance.

This is the density in e/Å³ along the densest contact of each pair of elements, against the share of the way from the first atom to the second.

| Share | N–N, 1.10 Å | Se–O, 1.62 Å | Se–Se, 2.23 Å | Se–Br, 2.37 Å | K–O, 2.66 Å | K–Br, 3.26 Å | K–Se, 3.48 Å | K–N, 3.04 Å |
| --- | --- | --- | --- | --- | --- | --- | --- | --- |
| 0.15 | 23.8 | 84.6 | 34.9 | 27.8 | 4.95 | 3.92 | 3.61 | 4.23 |
| 0.20 | 9.45 | 39.5 | 9.86 | 7.29 | 3.5 | 2.33 | 1.93 | 2.76 |
| 0.25 | 6.04 | 15.9 | 3.24 | 2.42 | 2.17 | 1.1 | 0.843 | 1.45 |
| 0.30 | 5.24 | 6.5 | 1.6 | 1.25 | 1.18 | 0.482 | 0.342 | 0.679 |
| 0.35 | 5.03 | 3.18 | 1.14 | 0.894 | 0.598 | 0.209 | 0.142 | 0.305 |
| 0.40 | 4.92 | 2.07 | 0.957 | 0.737 | 0.305 | 0.104 | 0.0718 | 0.139 |
| 0.45 | 4.83 | 1.74 | 0.867 | 0.665 | 0.174 | 0.0747 | 0.0565 | 0.0722 |
| 0.50 | 4.81 | 1.73 | 0.837 | 0.66 | 0.133 | 0.0875 | 0.0708 | 0.0536 |
| 0.55 | 4.83 | 1.88 | 0.866 | 0.723 | 0.153 | 0.136 | 0.111 | 0.0662 |
| 0.60 | 4.9 | 2.18 | 0.956 | 0.855 | 0.234 | 0.233 | 0.187 | 0.113 |
| 0.65 | 5.02 | 2.64 | 1.14 | 1.07 | 0.402 | 0.405 | 0.319 | 0.217 |
| 0.70 | 5.24 | 3.3 | 1.6 | 1.43 | 0.739 | 0.698 | 0.539 | 0.428 |
| 0.75 | 6.03 | 4.18 | 3.24 | 2.4 | 1.41 | 1.15 | 0.888 | 0.861 |
| 0.80 | 9.46 | 5.23 | 9.86 | 6.63 | 2.65 | 1.96 | 1.53 | 1.69 |
| 0.85 | 23.7 | 7.29 | 34.9 | 26.6 | 4.76 | 5.78 | 4.58 | 3.05 |

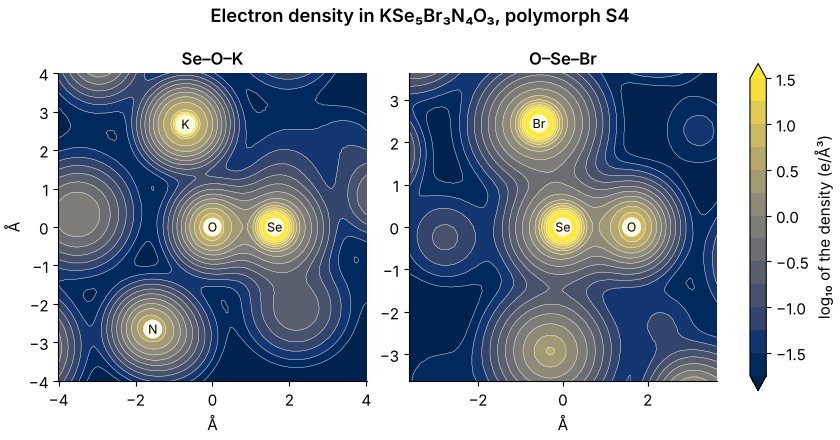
The density of all electrons in planes through Se–O–K and O–Se–Br, with contours a quarter of a decade apart. Atoms within 0.35 Å of a plane are labelled.

The electron localisation function, ELF, is near 1 where electrons pair, 0.5 in a uniform gas, and near 0 between closed shells. It was found from the smooth valence orbitals on a grid of 48×60×70 points, so it is only qualitative near a nucleus, and means nothing inside the cores. These are its values along the same lines.

| Share | N–N | Se–O | Se–Se | Se–Br | K–O | K–Br | K–Se | K–N |
| --- | --- | --- | --- | --- | --- | --- | --- | --- |
| 0.25 | 0.50 | 0.59 | 0.66 | 0.67 | 0.87 | 0.85 | 0.83 | 0.87 |
| 0.30 | 0.65 | 0.65 | 0.72 | 0.71 | 0.85 | 0.74 | 0.66 | 0.82 |
| 0.35 | 0.76 | 0.69 | 0.76 | 0.73 | 0.71 | 0.37 | 0.25 | 0.66 |
| 0.40 | 0.83 | 0.73 | 0.77 | 0.72 | 0.38 | 0.07 | 0.04 | 0.27 |
| 0.45 | 0.86 | 0.75 | 0.77 | 0.71 | 0.09 | 0.03 | 0.03 | 0.03 |
| 0.50 | 0.87 | 0.76 | 0.77 | 0.72 | 0.04 | 0.11 | 0.17 | 0.02 |
| 0.55 | 0.86 | 0.77 | 0.77 | 0.73 | 0.10 | 0.50 | 0.63 | 0.06 |
| 0.60 | 0.83 | 0.77 | 0.77 | 0.76 | 0.37 | 0.81 | 0.86 | 0.46 |
| 0.65 | 0.77 | 0.75 | 0.76 | 0.76 | 0.70 | 0.88 | 0.92 | 0.88 |
| 0.70 | 0.66 | 0.70 | 0.72 | 0.74 | 0.83 | 0.91 | 0.95 | 0.95 |
| 0.75 | 0.51 | 0.62 | 0.66 | 0.68 | 0.87 | 0.92 | 0.95 | 0.97 |

| Pair | Mean ELF where the density is least |
| --- | --- |
| N–N | 0.87 |
| Se–O | 0.72 |
| Se–Se | 0.77 |
| Se–Br | 0.68 |
| K–O | 0.03 |
| K–Br | 0.02 |
| K–Se | 0.02 |
| K–N | 0.01 |

Its maxima above 0.6 that lie over 0.45 Å from every nucleus mark bonding pairs, lone pairs, or the closed outer shell of an anion or a cation. One this close to a heavy atom can lie inside its core. In a void with almost no density the function is unreliable. Those over 0.5 Å beyond the nearest atom's covalent radius aren't listed. This is the highest beside each site.

| Nearest site | ELF | Fractional position | Distance (Å) | Next nearest | Its distance (Å) |
| --- | --- | --- | --- | --- | --- |
| Se5 | 0.98 | 0.979 0.483 0.086 | 0.90 | O5 | 2.25 |
| Se3 | 0.98 | 0.833 0.767 0.771 | 0.88 | O2 | 2.23 |
| Se4 | 0.97 | 0.208 0.400 0.800 | 0.82 | O3 | 2.25 |
| N5 | 0.97 | 0.708 0.550 0.457 | 0.69 | N8 | 1.79 |
| N3 | 0.97 | 0.438 0.500 0.300 | 0.75 | N2 | 1.84 |
| Se1 | 0.97 | 0.458 0.217 0.157 | 0.89 | Se8 | 2.60 |
| N1 | 0.97 | 0.958 0.383 0.386 | 0.68 | N4 | 1.77 |
| N2 | 0.97 | 0.458 0.667 0.100 | 0.71 | N3 | 1.80 |
| N7 | 0.97 | 0.500 0.617 0.871 | 0.66 | N6 | 1.75 |
| N4 | 0.97 | 0.271 0.333 0.414 | 0.70 | N1 | 1.80 |
| N8 | 0.96 | 0.667 0.683 0.643 | 0.72 | N5 | 1.81 |
| Se2 | 0.96 | 0.167 0.867 0.129 | 0.94 | Se7 | 2.61 |
| N6 | 0.96 | 0.604 0.383 0.814 | 0.70 | N7 | 1.79 |
| Se9 | 0.96 | 0.521 0.150 0.729 | 0.90 | Se10 | 2.59 |
| Se10 | 0.96 | 0.542 0.200 0.443 | 0.88 | Se9 | 2.59 |
| Se8 | 0.96 | 0.688 0.933 0.157 | 0.89 | Se6 | 2.60 |
| Se6 | 0.96 | 0.479 0.817 0.343 | 0.94 | Se8 | 2.60 |
| Se7 | 0.95 | 0.146 0.967 0.386 | 0.89 | Se2 | 2.61 |
| Br5 | 0.92 | 0.812 0.000 0.486 | 0.88 | Se10 | 2.69 |
| Br3 | 0.92 | 0.188 0.050 0.614 | 0.84 | Se9 | 2.69 |
| Br2 | 0.92 | 0.875 0.733 0.300 | 0.82 | Se2 | 2.67 |
| Br1 | 0.92 | 0.729 0.317 0.243 | 0.86 | Se1 | 2.72 |
| Br4 | 0.91 | 0.083 0.633 0.571 | 0.83 | Se4 | 2.78 |
| Br6 | 0.90 | 0.250 0.117 0.914 | 0.84 | K1 | 2.75 |
| O6 | 0.90 | 0.917 0.417 0.886 | 0.57 | Se4 | 1.97 |
| O4 | 0.89 | 0.771 0.667 0.000 | 0.56 | Se5 | 1.99 |
| O2 | 0.88 | 0.583 0.883 0.857 | 0.66 | Se3 | 1.99 |
| O1 | 0.88 | 0.958 0.950 0.900 | 0.62 | Se3 | 1.93 |
| O3 | 0.88 | 0.042 0.317 0.643 | 0.56 | Se4 | 1.90 |
| O5 | 0.88 | 0.167 0.650 0.943 | 0.57 | Se5 | 1.91 |
| K2 | 0.88 | 0.812 0.117 0.900 | 0.68 | O1 | 2.37 |
| K1 | 0.88 | 0.333 0.900 0.900 | 0.68 | O2 | 2.54 |

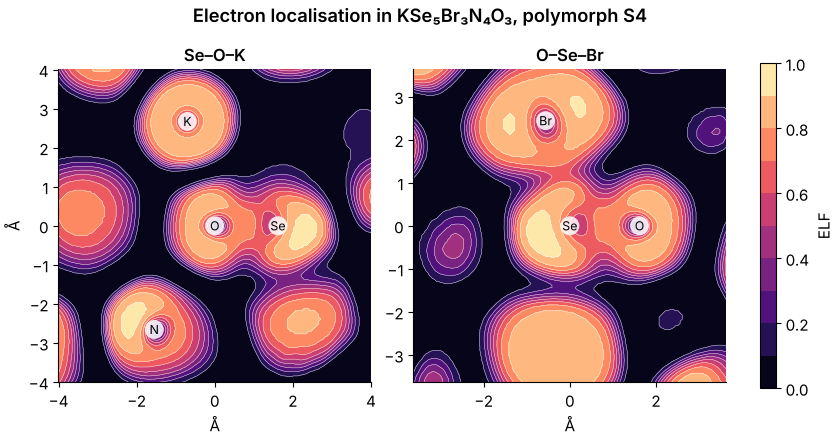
The electron localisation function of the valence electrons in planes through Se–O–K and O–Se–Br. Atoms within 0.35 Å of a plane are labelled, and values inside their cores mean nothing. Any specks or ragged edges where the density is low are numerical noise.

VASP averages an electron's electrostatic energy in the smooth density over a small sphere round each nucleus. Between atoms of one element, a lower energy tends to bind the core electrons more tightly. It isn't a core level, which also feels exchange and correlation, and the true shape of the atom's own shells inside its sphere. So calculated core levels can split by more or less. These are VASP's values in eV, with the atoms in order of atomic number.

```
 average (electrostatic) potential at core
       1-127.7408       2-127.8922       3-127.8660       4-127.7364       5-127.8156
       6-128.5456       7-128.5407       8-127.8120       9-122.9413      10-123.0088
      11-123.7723      12-124.2122      13-123.4473      14-124.7628      15 -84.4114
      16 -84.7830      17 -62.5977      18 -62.6131      19 -64.1400      20 -64.9466
      21 -64.8823      22 -62.0582      23 -62.3646      24 -62.3797      25 -63.0757
      26 -63.1149      27 -69.4780      28 -69.7026      29 -69.9551      30 -69.3020
      31 -69.9761      32 -68.7666
```

| Site | Energy at the core (eV) | Below the element's mean (eV) | Madelung potential of the Bader charges (V) | Of the nominal charges (V) |
| --- | --- | --- | --- | --- |
| K1 | -84.411 | -0.19 | -7.50 | -10.74 |
| K2 | -84.783 | +0.19 | -6.74 | -2.72 |
| Se1 | -62.598 | -0.62 | -1.35 | -2.77 |
| Se2 | -62.613 | -0.60 | -2.06 | +1.35 |
| Se3 | -64.140 | +0.92 | -20.07 | -44.37 |
| Se4 | -64.947 | +1.73 | -15.40 | -47.72 |
| Se5 | -64.882 | +1.67 | -19.10 | -48.68 |
| Se6 | -62.058 | -1.16 | -0.12 | +6.34 |
| Se7 | -62.365 | -0.85 | -0.94 | +9.03 |
| Se8 | -62.380 | -0.84 | -1.05 | +11.43 |
| Se9 | -63.076 | -0.14 | -0.48 | -14.43 |
| Se10 | -63.115 | -0.10 | -1.71 | -16.95 |
| Br1 | -69.478 | -0.05 | +2.54 | +17.38 |
| Br2 | -69.703 | +0.17 | +1.18 | +6.62 |
| Br3 | -69.955 | +0.43 | +0.95 | +17.58 |
| Br4 | -69.302 | -0.23 | +3.50 | -8.17 |
| Br5 | -69.976 | +0.45 | +1.08 | +18.97 |
| Br6 | -68.767 | -0.76 | +4.51 | +25.48 |
| N1 | -127.741 | -0.25 | -0.98 | -18.83 |
| N2 | -127.892 | -0.10 | -0.02 | -14.70 |
| N3 | -127.866 | -0.13 | -0.81 | -18.61 |
| N4 | -127.736 | -0.26 | -0.45 | -12.52 |
| N5 | -127.816 | -0.18 | -0.40 | -26.71 |
| N6 | -128.546 | +0.55 | +0.93 | -19.75 |
| N7 | -128.541 | +0.55 | +0.38 | -26.40 |
| N8 | -127.812 | -0.18 | -0.16 | -26.16 |
| O1 | -122.941 | -0.75 | +12.37 | +29.14 |
| O2 | -123.009 | -0.68 | +12.54 | +31.77 |
| O3 | -123.772 | +0.08 | +11.25 | +11.22 |
| O4 | -124.212 | +0.52 | +13.18 | +20.59 |
| O5 | -123.447 | -0.24 | +13.74 | +12.21 |
| O6 | -124.763 | +1.07 | +14.33 | +14.26 |

The Madelung potentials are Ewald sums over point charges at the other nuclei. A higher one binds electrons more tightly, but it leaves out the atom's own charge and the shapes of its neighbours, so it need not follow small shifts. Their energy, E = ½ Σ qV, is -3.14 eV per atom with the Bader charges and -6.65 with the nominal ones.

## Inelastic neutron scattering of polymorph S4

The phonons here are calculated in the learned interatomic potential that was used for the structure search.

A neutron that creates a phonon loses that phonon's energy, so the scattering at each momentum transfer Q maps the spectrum. For one mode of angular frequency ω and eigenvector e, the strength is |Σ b·exp(−Q·U·Q/2)·(Q·e)/√m|²·(n + 1)·ħ/(2ω). Σ runs over the primitive cell's N atoms, b is the natural element's coherent scattering length in pymatgen's table, U the atom's mean square displacement, m its mass and n the mode's occupation. The dynamical matrix is taken at Q with the atoms' positions in its phases, so e already holds the phase factor through which the atoms interfere. S(Q, E) is the sum of the strengths in an energy bin, averaged over the directions of Q, and divided by N and by the bin's width. Modes under 0.1 THz are left out.

### Polymorph S4

The phonons are the learned potential's, from a supercell of 1824 atoms. In each of 40 shells of Q, 0.25 1/Å thick, 100 vectors were drawn at random. The table gives S(Q, E) in thousandths of fm² per meV and atom, averaged over ranges of Q in 1/Å. Empty rows are skipped. Below the optical modes the scattering comes from few of the vectors, and is the least sure. Warming fills the low modes, but its thermal factor also weakens every one-phonon line, so the warm spectrum can lie under the cold one at high energies.

| Energy (meV) | 20 K, Q 0 to 2 | 20 K, Q 2 to 4 | 20 K, Q 4 to 6 | 20 K, Q 6 to 8 | 20 K, Q 8 to 10 | 300 K, Q 2 to 10 |
| --- | --- | --- | --- | --- | --- | --- |
| 0.0 to 2.6 | 85.4 | 515.7 | 1007.5 | 1421.7 | 1507.8 | 964.9 |
| 2.6 to 5.2 | 57.8 | 323.7 | 709.0 | 1080.3 | 1163.9 | 462.1 |
| 5.2 to 7.8 | 45.0 | 224.8 | 502.2 | 720.1 | 714.0 | 190.8 |
| 7.8 to 10.4 | 51.2 | 227.2 | 472.4 | 664.1 | 587.9 | 123.6 |
| 10.4 to 12.9 | 39.2 | 191.7 | 401.8 | 572.0 | 548.9 | 89.8 |
| 12.9 to 15.5 | 11.4 | 78.4 | 190.1 | 247.7 | 277.9 | 42.7 |
| 15.5 to 18.1 | 3.7 | 24.8 | 59.9 | 91.4 | 116.7 | 19.2 |
| 18.1 to 20.7 | 2.1 | 23.0 | 64.6 | 86.0 | 95.4 | 14.4 |
| 20.7 to 23.3 | 1.6 | 9.6 | 23.1 | 35.6 | 52.3 | 8.7 |
| 23.3 to 25.9 | 0.5 | 2.4 | 6.5 | 11.1 | 15.4 | 2.0 |
| 25.9 to 28.5 | 0.8 | 5.6 | 13.8 | 21.1 | 29.5 | 4.4 |
| 28.5 to 31.1 | 1.5 | 9.6 | 25.2 | 40.0 | 51.5 | 6.8 |
| 31.1 to 33.7 | 1.7 | 7.8 | 22.5 | 37.2 | 48.2 | 5.0 |
| 33.7 to 36.2 | 1.5 | 5.8 | 17.8 | 29.0 | 36.7 | 3.8 |
| 36.2 to 38.8 | 0.7 | 4.5 | 11.5 | 19.3 | 25.6 | 2.5 |
| 38.8 to 41.4 | 0.3 | 2.7 | 7.0 | 11.5 | 15.3 | 1.8 |
| 44.0 to 46.6 | 0.5 | 2.8 | 6.6 | 11.2 | 15.9 | 1.6 |
| 49.2 to 51.8 | 0.1 | 0.5 | 1.1 | 2.0 | 2.8 | 0.3 |
| 51.8 to 54.4 | 0.3 | 2.1 | 5.2 | 8.7 | 10.9 | 1.5 |
| 57.0 to 59.5 | 0.4 | 2.1 | 5.5 | 9.5 | 12.8 | 1.4 |
| 67.3 to 69.9 | 0.3 | 2.0 | 5.0 | 8.3 | 12.0 | 1.4 |
| 72.5 to 75.1 | 0.2 | 1.9 | 4.2 | 6.7 | 9.2 | 1.0 |
| 75.1 to 77.7 | 0.0 | 0.3 | 0.7 | 1.3 | 1.6 | 0.2 |
| 88.0 to 90.6 | 0.3 | 1.7 | 3.6 | 6.3 | 8.9 | 0.8 |
| 108.7 to 111.3 | 0.2 | 1.5 | 2.8 | 5.5 | 6.1 | 0.9 |
| 111.3 to 113.9 | 0.3 | 1.3 | 2.7 | 5.5 | 6.4 | 0.8 |
| 116.5 to 119.1 | 0.4 | 2.6 | 5.2 | 10.5 | 11.8 | 1.2 |
| 290.0 to 292.5 | 0.1 | 1.9 | 2.0 | 1.3 | 1.4 | 0.0 |
| 292.5 to 295.1 | 0.5 | 6.8 | 10.0 | 6.9 | 13.2 | 0.8 |

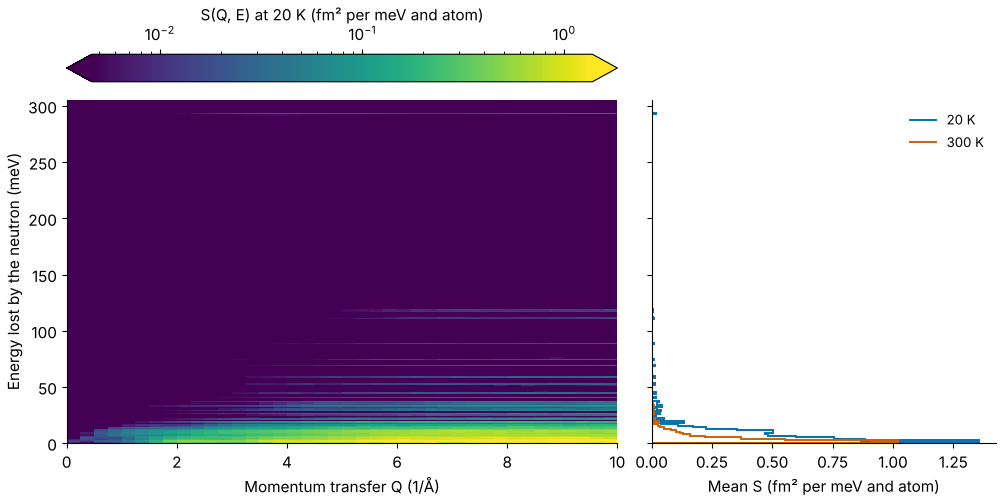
The coherent one-phonon scattering by a powder of S4 at 20 K (left, on a logarithmic scale), and its mean over Q from 2 to 10 1/Å at two temperatures (right). The speckle comes from sampling 100 vectors in each shell of Q.

These are the peaks of the mean spectrum at 20 K. A peak is a bin, 1.29 meV wide, that stands over three combined standard errors above the dip between it and any higher one. The search starts after the first bin that lies wholly above 0.1 THz, and at most the ten highest are listed. The spectrum is highest at 1.9 meV, with S = 1.3583 ±0.0135, but that bin doesn't pass this test, so the table omits it.

| Energy (meV) | THz | S (fm² per meV and atom) | Standard error of S over ten batches of directions |
| --- | --- | --- | --- |
| 11.0 | 2.66 | 0.5046 | ±0.0056 |
| 18.8 | 4.54 | 0.1345 | ±0.0016 |
| 21.4 | 5.16 | 0.0493 | ±0.0009 |
| 26.5 | 6.42 | 0.0350 | ±0.0013 |
| 29.1 | 7.04 | 0.0394 | ±0.0004 |
| 33.0 | 7.98 | 0.0450 | ±0.0006 |
| 36.9 | 8.92 | 0.0305 | ±0.0006 |
| 40.8 | 9.86 | 0.0183 | ±0.0003 |
| 44.7 | 10.80 | 0.0165 | ±0.0004 |
| 293.2 | 70.89 | 0.0185 | ±0.0002 |

### Limits

As a test, six supercells were drawn from the harmonic phonons' own distribution of displacements, with zero-point motion. This is the rms force that the harmonic constants miss in them, as a share of the whole, at the first of 100, 300 and 600 K where it passes 40%. The test's supercell is smaller than the phonons', and has harmonic constants of its own. A large share need not shift an element's mean frequency much.

| T (K) | All atoms of S4 | N | O | K | Se | Br |
| --- | --- | --- | --- | --- | --- | --- |
| 100 | 101% | 104% | 24% | 36% | 23% | 33% |

The bars cover the sampling alone. Incoherent scattering, absorption, scattering by several phonons and the modes' widths are left out, as is which Q and E an instrument can reach. With the force constants interpolated between the supercell's own wave vectors, S4 has imaginary modes down to 0.11i THz, which are left out of any sum that meets them. At q = (0, −1/10, −1/5) in the conventional cell's reciprocal axes, interpolation gives 0.11i THz, and a supercell that holds that wave vector gives 0.10 THz. So that mode is an artefact of the interpolation. In S4 101% of the rms force at 100 K isn't harmonic, so its values at that temperature and above are rough. No separate long-range electric term is added to the phonons, so the splitting of longitudinal from transverse optical modes is missing at Γ and rough near it.

## Local structure and the atoms' vibrations of polymorph S4

The phonons here are calculated in the learned interatomic potential that was used for the structure search.

Total scattering and X-ray absorption fine structure see distances between atoms, blurred by vibration. Neighbours tend to move together, so the blur is less than their separate motions would give. For two atoms joined by the unit vector d, the mean square relative displacement is σ² = d·U₁·d + d·U₂·d − 2⟨(d·u₁)(d·u₂)⟩, where U is an atom's own mean square displacement and the last term is summed over all the phonons with their phases.

### Polymorph S4

The phonons are the learned potential's, from a supercell of 1824 atoms and a mesh of 10×8×6 wave vectors. Distances are those of its static structure, with no thermal expansion.

#### Near contacts

Each row is a set of contacts that symmetry makes equal, in the first shell of its two elements. Two elements are listed if their shortest distance is within 1.25 times the larger of their nearest-neighbour distances. A shell ends at the widest gap in their distances that begins within 1.35 times the shortest. σ² is in Å². The last column is the share of the two atoms' separate motion at 300 K that their moving together removes.

| Pair | Length (Å) | In the primitive cell | σ² at 20 K | σ² at 100 K | σ² at 200 K | σ² at 300 K | σ² at 450 K | σ² at 600 K | Correlation |
| --- | --- | --- | --- | --- | --- | --- | --- | --- | --- |
| N–N | 1.097 | 1 | 0.0010 | 0.0010 | 0.0010 | 0.0010 | 0.0010 | 0.0010 | 99% |
| N–N | 1.098 | 1 | 0.0010 | 0.0010 | 0.0010 | 0.0010 | 0.0010 | 0.0010 | 100% |
| N–N | 1.098 | 1 | 0.0010 | 0.0010 | 0.0010 | 0.0010 | 0.0010 | 0.0010 | 100% |
| N–N | 1.098 | 1 | 0.0010 | 0.0010 | 0.0010 | 0.0010 | 0.0010 | 0.0010 | 100% |
| K–N | 3.094 | 1 | 0.0113 | 0.0208 | 0.0378 | 0.0555 | 0.0824 | 0.1095 | 50% |
| K–N | 3.250 | 1 | 0.0188 | 0.0495 | 0.0949 | 0.1412 | 0.2109 | 0.2808 | 30% |
| K–N | 3.274 | 1 | 0.0150 | 0.0330 | 0.0619 | 0.0916 | 0.1365 | 0.1816 | 22% |
| K–O | 2.671 | 1 | 0.0067 | 0.0080 | 0.0118 | 0.0163 | 0.0236 | 0.0310 | 83% |
| K–O | 2.675 | 1 | 0.0063 | 0.0083 | 0.0130 | 0.0183 | 0.0266 | 0.0351 | 76% |
| K–O | 2.732 | 1 | 0.0067 | 0.0095 | 0.0154 | 0.0219 | 0.0320 | 0.0422 | 69% |
| K–O | 2.739 | 1 | 0.0068 | 0.0095 | 0.0154 | 0.0219 | 0.0319 | 0.0421 | 64% |
| K–O | 2.750 | 1 | 0.0076 | 0.0108 | 0.0174 | 0.0247 | 0.0361 | 0.0477 | 81% |
| K–O | 2.868 | 1 | 0.0093 | 0.0141 | 0.0238 | 0.0342 | 0.0504 | 0.0668 | 62% |
| K–O | 3.250 | 1 | 0.0113 | 0.0258 | 0.0475 | 0.0699 | 0.1039 | 0.1381 | 24% |
| Se–O | 1.608 | 1 | 0.0013 | 0.0013 | 0.0013 | 0.0014 | 0.0015 | 0.0016 | 98% |
| Se–O | 1.620 | 1 | 0.0014 | 0.0014 | 0.0014 | 0.0014 | 0.0015 | 0.0017 | 98% |
| Se–O | 1.634 | 1 | 0.0014 | 0.0014 | 0.0014 | 0.0015 | 0.0016 | 0.0018 | 98% |
| Se–O | 1.639 | 1 | 0.0014 | 0.0014 | 0.0014 | 0.0015 | 0.0016 | 0.0018 | 98% |
| Se–O | 1.718 | 1 | 0.0019 | 0.0019 | 0.0019 | 0.0021 | 0.0025 | 0.0029 | 98% |
| Se–O | 1.795 | 1 | 0.0022 | 0.0022 | 0.0024 | 0.0027 | 0.0033 | 0.0041 | 97% |
| Se–O | 1.844 | 1 | 0.0024 | 0.0025 | 0.0028 | 0.0032 | 0.0041 | 0.0051 | 97% |
| Se–O | 1.969 | 1 | 0.0033 | 0.0034 | 0.0042 | 0.0052 | 0.0071 | 0.0091 | 95% |
| K–Br | 3.253 | 1 | 0.0060 | 0.0100 | 0.0177 | 0.0260 | 0.0385 | 0.0511 | 74% |
| K–Br | 3.287 | 1 | 0.0059 | 0.0098 | 0.0175 | 0.0256 | 0.0380 | 0.0505 | 80% |
| K–Br | 3.382 | 1 | 0.0072 | 0.0144 | 0.0266 | 0.0392 | 0.0584 | 0.0777 | 59% |
| Se–Br | 2.337 | 1 | 0.0015 | 0.0016 | 0.0020 | 0.0026 | 0.0037 | 0.0048 | 98% |
| Se–Br | 2.349 | 1 | 0.0016 | 0.0017 | 0.0023 | 0.0030 | 0.0043 | 0.0056 | 98% |
| Se–Br | 2.352 | 1 | 0.0016 | 0.0017 | 0.0022 | 0.0030 | 0.0042 | 0.0054 | 98% |
| Se–Br | 2.394 | 1 | 0.0018 | 0.0021 | 0.0029 | 0.0040 | 0.0057 | 0.0075 | 96% |
| Se–Br | 2.445 | 1 | 0.0020 | 0.0024 | 0.0035 | 0.0048 | 0.0069 | 0.0091 | 95% |

Where a shell is narrow, a measurement sees its thermal σ² and the static variance of its lengths added together. By kind, and split at any gap of over 0.2 Å, these are:

| Pair | Contacts in the primitive cell | Mean length (Å) | Static variance (Å²) | Thermal σ² at 20 K (Å²) | At 300 K | Range of lengths (Å) | Range of σ² at 300 K |
| --- | --- | --- | --- | --- | --- | --- | --- |
| N–N | 4 | 1.098 | 0.0000 | 0.0010 | 0.0010 | 1.097 to 1.098 | 0.0010 to 0.0010 |
| K–N | 3 | 3.206 | 0.0064 | 0.0150 | 0.0961 | 3.094 to 3.274 | 0.0555 to 0.1412 |
| K–O from 2.67 Å | 6 | 2.739 | 0.0043 | 0.0072 | 0.0229 | 2.671 to 2.868 | 0.0163 to 0.0342 |
| K–O from 3.25 Å | 1 | 3.250 | 0.0000 | 0.0113 | 0.0699 | 3.250 to 3.250 | 0.0699 to 0.0699 |
| Se–O | 8 | 1.728 | 0.0149 | 0.0019 | 0.0024 | 1.608 to 1.969 | 0.0014 to 0.0052 |
| K–Br | 3 | 3.307 | 0.0030 | 0.0063 | 0.0303 | 3.253 to 3.382 | 0.0256 to 0.0392 |
| Se–Br | 5 | 2.375 | 0.0016 | 0.0017 | 0.0035 | 2.337 to 2.445 | 0.0026 to 0.0048 |

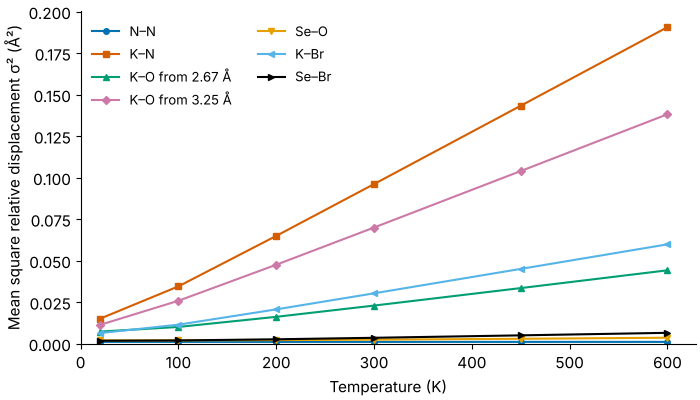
The mean σ² of each kind of near contact in S4. A stiff bond has a small value that rises slowly.

#### Pair distribution

Every pair within 13.5 Å adds a Gaussian of variance σ² at its distance. With ρᵢⱼ(r) the pairs of two elements per Å and per atom, each counted from both of its atoms, ρ the atoms per Å³ and w an element's weight, G(r) = Σ wᵢ·wⱼ·ρᵢⱼ(r)/(⟨w⟩²·r) − 4πr·ρ. Here ρ = 1/25.346. For X-rays w is taken as the atomic number, and for neutrons it is the natural element's scattering length in pymatgen's table. At 300 K, in 1/Å²:

| r (Å) | X-rays | neutrons |
| --- | --- | --- |
| 1.20 | −0.59 | −0.56 |
| 1.30 | −0.64 | −0.64 |
| 1.40 | −0.69 | −0.68 |
| 1.50 | −0.74 | −0.72 |
| 1.60 | −0.03 | 0.32 |
| 1.70 | −0.48 | −0.31 |
| 1.80 | −0.59 | −0.43 |
| 1.90 | −0.77 | −0.67 |
| 2.00 | −0.89 | −0.82 |
| 2.10 | −1.01 | −0.96 |
| 2.20 | −0.40 | −0.72 |
| 2.30 | 2.19 | 0.39 |
| 2.40 | 1.10 | −0.13 |
| 2.50 | −0.72 | −0.73 |
| 2.60 | −1.03 | −0.60 |
| 2.70 | −1.02 | −0.55 |
| 2.80 | −0.99 | −0.62 |
| 2.90 | −0.89 | −0.59 |
| 3.00 | −0.68 | −0.41 |
| 3.10 | −0.28 | −0.09 |
| 3.20 | 0.01 | 0.18 |
| 3.30 | 0.13 | 0.32 |
| 3.40 | 0.45 | 0.51 |
| 3.50 | 1.12 | 0.83 |
| 3.60 | 1.64 | 1.07 |
| 3.70 | 1.40 | 0.94 |
| 3.80 | 0.85 | 0.67 |
| 3.90 | 0.57 | 0.51 |
| 4.00 | 0.47 | 0.46 |
| 4.10 | 0.36 | 0.42 |
| 4.20 | 0.21 | 0.34 |
| 4.30 | 0.06 | 0.26 |
| 4.40 | −0.13 | 0.10 |
| 4.50 | −0.27 | −0.05 |
| 4.60 | −0.31 | −0.13 |
| 4.70 | −0.30 | −0.18 |
| 4.80 | −0.27 | −0.19 |
| 4.90 | −0.25 | −0.18 |
| 5.00 | −0.25 | −0.15 |
| 5.10 | −0.27 | −0.14 |
| 5.20 | −0.26 | −0.13 |
| 5.30 | −0.26 | −0.12 |
| 5.40 | −0.29 | −0.14 |
| 5.50 | −0.36 | −0.17 |
| 5.60 | −0.40 | −0.20 |
| 5.70 | −0.39 | −0.22 |
| 5.80 | −0.37 | −0.24 |
| 5.90 | −0.34 | −0.27 |
| 6.00 | −0.32 | −0.28 |
| 6.10 | −0.29 | −0.27 |
| 6.20 | −0.22 | −0.24 |
| 6.30 | −0.13 | −0.18 |
| 6.40 | −0.01 | −0.10 |
| 6.50 | 0.10 | −0.02 |
| 6.60 | 0.17 | 0.04 |
| 6.70 | 0.21 | 0.08 |
| 6.80 | 0.22 | 0.12 |
| 6.90 | 0.23 | 0.16 |
| 7.00 | 0.24 | 0.20 |
| 7.10 | 0.25 | 0.23 |
| 7.20 | 0.27 | 0.26 |
| 7.30 | 0.30 | 0.28 |
| 7.40 | 0.33 | 0.28 |
| 7.50 | 0.38 | 0.29 |
| 7.60 | 0.45 | 0.30 |
| 7.70 | 0.50 | 0.30 |
| 7.80 | 0.49 | 0.28 |
| 7.90 | 0.39 | 0.21 |
| 8.00 | 0.20 | 0.10 |

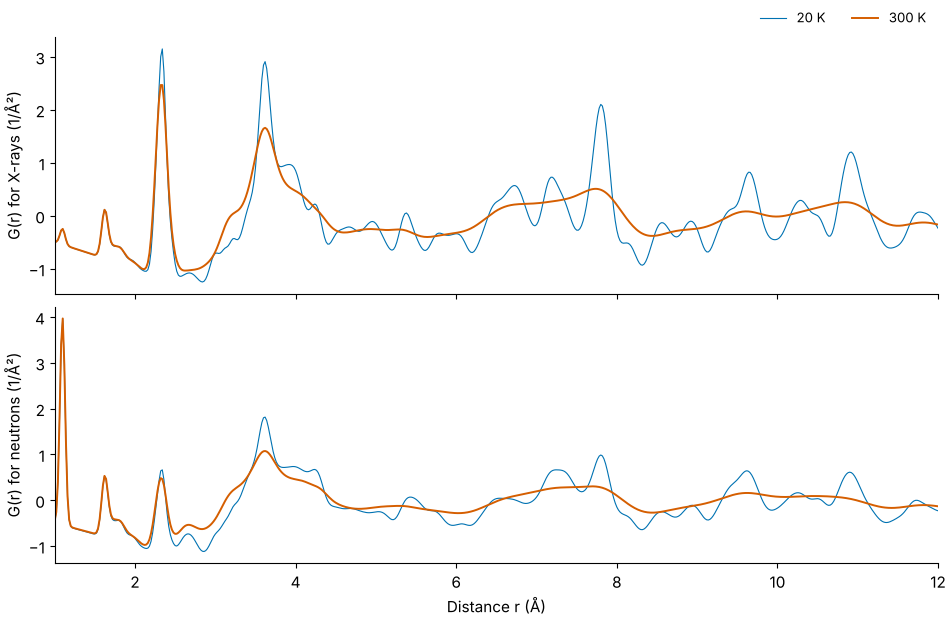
The reduced pair distribution function of S4 at 20 and 300 K, weighted for X-rays and for neutrons. The peaks' widths come from harmonic vibration alone, with no instrument's blur.

#### Kinetic energies and isotopes

An atom's kinetic energy K is half of its share of every mode's energy, and its mean force constant is its mass times its mean square angular frequency. K exceeds the classical 3kT/2 by an amount that, when hot, goes as the force constant over the mass, so among one element's sites the stiffest draws the heavy isotopes most. Modes too soft to count elsewhere are given their classical energy here. For a nominal isotope one unit heavier than the element's mean mass m, whether or not it has one, ln β = (K/kT − 3/2)/(m + 1), to first order in the mass. For the first site below at 300 K that is (69.307/25.852 − 1.5)/(14.01 + 1) = 78.69×10⁻³. Between two phases at equilibrium the difference of their 1000 ln β is the vibrational part of the fractionation, per thousand. In the heaviest elements the nucleus's size matters more.

| Element | Atoms | Nearest neighbour (Å) | K at 20 K (meV) | K at 300 K | K at 600 K | Force constant (N/m) | 1000 ln β at 300 K | At 600 K |
| --- | --- | --- | --- | --- | --- | --- | --- | --- |
| N | 1 | 1.098 | 42.702 | 69.307 | 101.677 | 771 | 78.69 | 31.09 |
| N | 1 | 1.098 | 43.119 | 69.390 | 101.720 | 772 | 78.91 | 31.14 |
| N | 1 | 1.098 | 41.738 | 69.170 | 101.596 | 769 | 78.34 | 30.98 |
| N | 1 | 1.098 | 42.626 | 69.323 | 101.692 | 772 | 78.73 | 31.11 |
| N | 1 | 1.098 | 41.467 | 69.121 | 101.563 | 768 | 78.21 | 30.94 |
| N | 1 | 1.097 | 44.411 | 69.665 | 101.906 | 779 | 79.61 | 31.38 |
| N | 1 | 1.097 | 44.796 | 69.802 | 101.995 | 781 | 79.97 | 31.50 |
| N | 1 | 1.098 | 41.280 | 69.115 | 101.562 | 768 | 78.20 | 30.94 |
| O | 1 | 1.634 | 38.151 | 55.372 | 87.158 | 259 | 37.76 | 10.92 |
| O | 1 | 1.639 | 37.566 | 54.855 | 86.842 | 250 | 36.58 | 10.57 |
| O | 1 | 1.608 | 39.621 | 56.318 | 87.852 | 280 | 39.91 | 11.71 |
| O | 1 | 1.718 | 37.889 | 52.952 | 85.319 | 204 | 32.25 | 8.83 |
| O | 1 | 1.620 | 38.238 | 55.840 | 87.556 | 272 | 38.82 | 11.38 |
| O | 1 | 1.795 | 38.828 | 53.289 | 85.443 | 206 | 33.02 | 8.97 |
| K | 1 | 2.675 | 10.865 | 39.892 | 78.117 | 35 | 1.08 | 0.27 |
| K | 1 | 2.671 | 10.058 | 39.793 | 78.067 | 32 | 0.98 | 0.25 |
| Se | 1 | 2.302 | 12.590 | 40.704 | 78.535 | 123 | 0.93 | 0.24 |
| Se | 1 | 2.283 | 13.356 | 40.969 | 78.672 | 141 | 1.06 | 0.27 |
| Se | 1 | 1.634 | 21.221 | 46.290 | 81.839 | 567 | 3.63 | 1.04 |
| Se | 1 | 1.608 | 19.617 | 44.741 | 80.905 | 441 | 2.88 | 0.81 |
| Se | 1 | 1.620 | 22.355 | 46.222 | 81.719 | 547 | 3.60 | 1.01 |
| Se | 1 | 2.333 | 12.952 | 40.865 | 78.618 | 134 | 1.01 | 0.26 |
| Se | 1 | 2.283 | 13.431 | 41.005 | 78.690 | 143 | 1.08 | 0.27 |
| Se | 1 | 2.302 | 13.830 | 41.034 | 78.704 | 145 | 1.09 | 0.28 |
| Se | 1 | 2.250 | 13.781 | 41.113 | 78.746 | 150 | 1.13 | 0.29 |
| Se | 1 | 2.250 | 13.343 | 41.102 | 78.743 | 150 | 1.12 | 0.29 |
| Br | 1 | 2.394 | 8.501 | 39.769 | 78.058 | 64 | 0.47 | 0.12 |
| Br | 1 | 2.352 | 8.597 | 39.896 | 78.125 | 72 | 0.53 | 0.14 |
| Br | 1 | 2.349 | 8.856 | 39.891 | 78.122 | 72 | 0.53 | 0.14 |
| Br | 1 | 2.445 | 7.955 | 39.599 | 77.971 | 53 | 0.39 | 0.10 |
| Br | 1 | 2.337 | 8.428 | 39.909 | 78.132 | 73 | 0.54 | 0.14 |
| Br | 1 | 2.983 | 7.285 | 39.301 | 77.819 | 33 | 0.25 | 0.06 |

### Limits

As a test, six supercells were drawn from the harmonic phonons' own distribution of displacements, with zero-point motion. This is the rms force that the harmonic constants miss in them, as a share of the whole, at the first of 100, 300 and 600 K where it passes 40%. The test's supercell is smaller than the phonons', and has harmonic constants of its own. A large share need not shift an element's mean frequency much.

| T (K) | All atoms of S4 | N | O | K | Se | Br |
| --- | --- | --- | --- | --- | --- | --- |
| 100 | 101% | 104% | 24% | 36% | 23% | 33% |

The motion is harmonic, so the peaks are symmetric. These values have no error bar of their own. With the force constants interpolated between the supercell's own wave vectors, S4 has imaginary modes down to 0.11i THz, which are left out of any sum that meets them. At q = (0, −1/10, −1/5) in the conventional cell's reciprocal axes, interpolation gives 0.11i THz, and a supercell that holds that wave vector gives 0.10 THz. So that mode is an artefact of the interpolation. In S4 101% of the rms force at 100 K isn't harmonic, so its values at that temperature and above are rough. No separate long-range electric term is added to the phonons, so the splitting of longitudinal from transverse optical modes is missing at Γ and rough near it.

## Optical properties of KSe5Br3N4O3 in polymorph S4

It is one ordered structure, in space group P1.

#### Set-up

The cell has 32 atoms, and these vectors in Å, which fix the axes x, y and z and all fractional coordinates: a₁ = (7.8848, 0.0342, 0.0402); a₂ = (1.0892, 9.5457, -0.0370); a₃ = (0.1506, 1.3080, 10.7313). The ground state is that of r²SCAN+rVV10 in VASP, at 600 eV on a 2×2×2 mesh, with 196 valence electrons.

```
       N       E                     dE             d eps       ncg     rms          rms(c)
DAV:   1    -0.357227042802E+03   -0.35723E+03   -0.41937E+00  2592   0.126E+01    0.183E+00
DAV:   2    -0.357167676879E+03    0.59366E-01   -0.44545E-01  3104   0.518E+00    0.981E-01
DAV:   3    -0.357169746462E+03   -0.20696E-02   -0.11120E-01  2992   0.130E+00    0.662E-01
DAV:   4    -0.357168157207E+03    0.15893E-02   -0.24723E-02  3584   0.132E+00    0.331E-01
DAV:   5    -0.357165455133E+03    0.27021E-02   -0.96011E-03  3056   0.684E-01    0.126E-01
DAV:   6    -0.357165490368E+03   -0.35235E-04   -0.40548E-03  3488   0.265E-01    0.762E-02
DAV:   7    -0.357165242540E+03    0.24783E-03   -0.52872E-04  3296   0.196E-01    0.427E-02
DAV:   8    -0.357165147489E+03    0.95051E-04   -0.27785E-04  2888   0.826E-02    0.262E-02
DAV:   9    -0.357165127987E+03    0.19502E-04   -0.12802E-04  2992   0.571E-02    0.127E-02
DAV:  10    -0.357165132479E+03   -0.44919E-05   -0.41870E-05  2208   0.301E-02
   1 F= -.35716513E+03 E0= -.35716513E+03  d E =-.419889E-16
```

Its density was then held while many empty bands were found on other meshes. ε₂ is the sum of the squared dipoles of all the vertical transitions at each energy, integrated by tetrahedra, and ε₁ follows from it by the Kramers–Kronig relation. This treats electrons and holes as independent, so it has no excitons, no local fields and no transitions that need a phonon. These are the optical run's main settings.

```
ENCUT = 600
NBANDS = 328
ISMEAR = -5
SIGMA = 0.03
METAGGA = R2SCAN
LUSE_VDW = True
BPARAM = 11.95
CPARAM = 0.0093
ICHARG = 11
LOPTICS = True
OMEGAMAX = 120
NEDOS = 12001
CSHIFT = 1e-06
```

#### Convergence

On the 3×2×2 mesh VASP's real part begins with the static tensor:

```
  frequency dependent      REAL DIELECTRIC FUNCTION (independent particle, no local field effects) density-density
     E(ev)        X           Y           Z          XY          YZ          ZX
    0.000000    4.590753    4.259201    4.083518    0.360975   -0.271747   -0.149171
```

On the 4×3×3 mesh VASP's real part begins with the static tensor:

```
  frequency dependent      REAL DIELECTRIC FUNCTION (independent particle, no local field effects) density-density
     E(ev)        X           Y           Z          XY          YZ          ZX
    0.000000    4.587002    4.254053    4.081568    0.356025   -0.275932   -0.154480
```

| Mesh | Distinct points | Bands | Complete to (eV) | Least direct gap (eV) | ε₁(0) along x | Along y | Along z | Mean |
| --- | --- | --- | --- | --- | --- | --- | --- | --- |
| 3×2×2 | 8 | 336 | 24.73 | 1.570 | 4.591 | 4.259 | 4.083 | 4.311 |
| 4×3×3 | 19 | 336 | 24.73 | 1.550 | 4.587 | 4.254 | 4.082 | 4.308 |

A run is complete up to its top band's lowest level, measured from the valence top. VASP rounds the number of bands up to suit its processors, so two meshes can have unlike numbers. The finer mesh is the one used from here on. As a check, the static limit was also summed directly from the dipoles at the mesh's points, as ε = 1 + (8π e²/V) Σ w r²/ΔE, where r² is the squared dipole as a mean over x, y and z, with e² = 14.400 eV Å, V = 807.69 Å³ and w each point's weight with its spins. That gives 4.303, against 4.308 from VASP. Up to 22 eV, where both runs are complete, this sum is 4.234 on the coarser mesh and 4.238 on the finer. The table shows how this sum and the oscillator strengths build up with the transitions' energy.

| Up to (eV) | ε₁(0) so far | Electrons' worth of strength |
| --- | --- | --- |
| 2 | 1.019 | 0.04 |
| 3 | 1.393 | 1.46 |
| 4 | 1.990 | 5.77 |
| 5 | 2.378 | 10.31 |
| 6 | 2.629 | 14.73 |
| 7 | 2.861 | 20.48 |
| 8 | 3.095 | 28.14 |
| 9 | 3.288 | 36.27 |
| 10 | 3.473 | 46.09 |
| 12 | 3.827 | 70.42 |
| 14 | 4.008 | 88.01 |
| 16 | 4.102 | 100.25 |
| 18 | 4.160 | 110.06 |
| 20 | 4.200 | 118.53 |
| 22 | 4.238 | 128.16 |
| 24 | 4.268 | 137.39 |
| 26 | 4.285 | 143.52 |
| 28 | 4.294 | 147.49 |
| 30 | 4.299 | 149.87 |
| all | 4.303 | 152.60 |

A complete set of bands would give about the cell's 196 electrons, so 43 are missing, all in transitions above 24.73 eV. One electron's strength at the energy ΔE adds (4π e² ħ²/mV)/ΔE² = 1.71 eV²/ΔE² to the static permittivity. So the permittivity here is too low, by at most 43 × 1.71/24.73² = 0.12, and by less as far as those transitions lie higher.

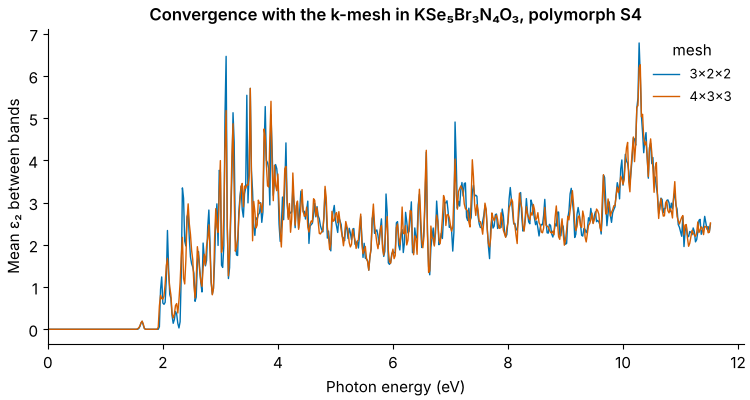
The mean ε₂ of transitions between bands on each k-mesh, as calculated, with no shift and no further smoothing.

#### The gap

The band edges were sought on the finer mesh and in a further run at the held density, at Γ and at the band edges' own points. These are VASP's levels in eV round the gap, where the edges and the least direct gap lie.

```
 k-point     2 :      -0.5000   -0.5000   -0.5000
  band No.  band energies     occupation
     97      -0.1561      2.00000
     98       0.3077      2.00000
     99       1.9392      0.00000
    100       2.2452      0.00000
 k-point     3 :      -0.5000    0.0000   -0.5000
  band No.  band energies     occupation
     97      -0.1507      2.00000
     98       0.3040      2.00000
     99       1.8393      0.00000
    100       2.2535      0.00000
```

So r²SCAN+rVV10 has the valence top at (-0.5, -0.5, -0.5) and the conduction bottom at (-0.5, 0, -0.5), and its gap is 1.8393 − 0.3077 = 1.532 eV. The least direct gap is 1.535 eV, at (-0.5, 0, -0.5).

A semilocal functional tends to make gaps too narrow, so the levels were calculated again in the hybrid HSE06. A gap needs fewer k-points than a spectrum does. It was run at 500 eV on a 2×2×2 mesh, with the band edges' own points added at no weight where the mesh lacks them. r²SCAN was run first with the same settings and no rVV10, to give the starting orbitals and a gap to compare with.

```
 k-point     8 :       0.5000    0.5000    0.5000
  band No.  band energies     occupation
     97      -0.1459      2.00000
     98       0.3191      2.00000
     99       1.9565      0.00000
    100       2.2602      0.00000
 k-point     6 :       0.5000    0.0000    0.5000
  band No.  band energies     occupation
     97      -0.1401      2.00000
     98       0.3155      2.00000
     99       1.8585      0.00000
    100       2.2699      0.00000
```

Its gap is 1.8585 − 0.3191 = 1.539 eV, and its least direct gap among these few points 1.543 eV. The hybrid then took these settings and cycles.

```
ENCUT = 500
NBANDS = 120
GGA = PE
LHFCALC = True
HFSCREEN = 0.20787
PRECFOCK = Fast
```

```
       N       E                     dE             d eps       ncg     rms          rms(c)
DAV:   1    -0.202469726198E+03   -0.20247E+03   -0.27542E+00  2048   0.726E+00    0.138E+00
DAV:   2    -0.202529090194E+03   -0.59364E-01   -0.40768E-01  3132   0.294E+00    0.123E+00
DAV:   3    -0.202526002057E+03    0.30881E-02   -0.28053E-02  3084   0.621E-01    0.961E-01
DAV:   4    -0.202522712443E+03    0.32896E-02   -0.75743E-03  2916   0.298E-01    0.732E-01
DAV:   5    -0.202521224248E+03    0.14882E-02   -0.23406E-03  2108   0.181E-01    0.549E-01
DAV:   6    -0.202520466119E+03    0.75813E-03   -0.62450E-04  1264   0.155E-01    0.412E-01
DAV:   7    -0.202520082057E+03    0.38406E-03   -0.66118E-04  1264   0.162E-01    0.308E-01
DAV:   8    -0.202519909107E+03    0.17295E-03   -0.58993E-04  1224   0.173E-01
   1 F= -.20251991E+03 E0= -.20251991E+03  d E =-.177222E-23
```

These are its levels at every point that was run.

```
 k-point     1 :       0.0000    0.0000    0.0000
  band No.  band energies     occupation
     97      -0.5782      2.00000
     98      -0.1148      2.00000
     99       2.3127      0.00000
    100       2.6856      0.00000
 k-point     2 :       0.5000    0.0000    0.0000
  band No.  band energies     occupation
     97      -0.5174      2.00000
     98      -0.0529      2.00000
     99       2.2732      0.00000
    100       2.6998      0.00000
 k-point     3 :       0.0000    0.5000    0.0000
  band No.  band energies     occupation
     97      -0.5764      2.00000
     98      -0.1190      2.00000
     99       2.2376      0.00000
    100       2.6743      0.00000
 k-point     4 :       0.5000    0.5000    0.0000
  band No.  band energies     occupation
     97      -0.5454      2.00000
     98      -0.0512      2.00000
     99       2.3059      0.00000
    100       2.6011      0.00000
 k-point     5 :       0.0000    0.0000    0.5000
  band No.  band energies     occupation
     97      -0.5348      2.00000
     98      -0.1341      2.00000
     99       2.2404      0.00000
    100       2.7140      0.00000
 k-point     6 :       0.5000    0.0000    0.5000
  band No.  band energies     occupation
     97      -0.5321      2.00000
     98      -0.0516      2.00000
     99       2.2014      0.00000
    100       2.6981      0.00000
 k-point     7 :       0.0000    0.5000    0.5000
  band No.  band energies     occupation
     97      -0.5432      2.00000
     98      -0.1292      2.00000
     99       2.2977      0.00000
    100       2.7193      0.00000
 k-point     8 :       0.5000    0.5000    0.5000
  band No.  band energies     occupation
     97      -0.5324      2.00000
     98      -0.0484      2.00000
     99       2.3294      0.00000
    100       2.6593      0.00000
```

The valence top lies at (0.5, 0.5, 0.5) and the conduction bottom at (0.5, 0, 0.5), so the gap is 2.2014 − (-0.0484) = 2.250 eV. Among these points the least direct gap is 2.253 eV, at (0.5, 0, 0.5). At the same settings the hybrid thus changes the gap by +0.710 eV. Those settings, with no rVV10, a lower cutoff and fewer points, take the gap from r²SCAN+rVV10's 1.532 to 1.539 eV, which no error bar here covers. Against the gap of the spectrum's own bands, HSE06's lies 2.2498 − 1.5316 = 0.7182 eV higher. Moving all their empty levels up by that puts their least direct gap at 1.535 + 0.718 = 2.25 eV.

For an error bar both were run again on a 2×2×1 mesh. First r²SCAN, then HSE06:

```
 k-point     5 :      -0.5000   -0.5000   -0.5000
  band No.  band energies     occupation
     97      -0.1445      2.00000
     98       0.3201      2.00000
     99       1.9542      0.00000
    100       2.2584      0.00000
 k-point     6 :      -0.5000    0.0000   -0.5000
  band No.  band energies     occupation
     97      -0.1387      2.00000
     98       0.3165      2.00000
     99       1.8568      0.00000
    100       2.2676      0.00000
```

```
 k-point     5 :      -0.5000   -0.5000   -0.5000
  band No.  band energies     occupation
     97      -0.5295      2.00000
     98      -0.0458      2.00000
     99       2.3263      0.00000
    100       2.6576      0.00000
 k-point     6 :      -0.5000    0.0000   -0.5000
  band No.  band energies     occupation
     97      -0.5295      2.00000
     98      -0.0490      2.00000
     99       2.1985      0.00000
    100       2.6956      0.00000
```

Here the gaps are 1.8568 − 0.3201 = 1.537 eV and 2.1985 − (-0.0458) = 2.244 eV, so the hybrid's change is +0.708 eV. HSE06's gaps on the two meshes differ by |2.2498 − 2.2443| = 0.0055 eV.

Heavy atoms' orbitals make up part of the band edges, so r²SCAN was also run with spinors and spin–orbit coupling, self-consistently on a 2×2×1 mesh with the band edges' own points added. Without the coupling it gave edges that are already printed above. These are the edges with it, where each level holds one electron.

```
 k-point     5 :      -0.5000   -0.5000   -0.5000
  band No.  band energies     occupation
    193      -0.1176      1.00000
    194      -0.1176      1.00000
    195       0.3343      1.00000
    196       0.3343      1.00000
    197       1.9534      0.00000
    198       1.9534      0.00000
    199       2.2707      0.00000
    200       2.2707      0.00000
 k-point     6 :      -0.5000    0.0000   -0.5000
  band No.  band energies     occupation
    193      -0.1159      1.00000
    194      -0.1159      1.00000
    195       0.3303      1.00000
    196       0.3303      1.00000
    197       1.8589      0.00000
    198       1.8589      0.00000
    199       2.2731      0.00000
    200       2.2732      0.00000
```

The gap goes from 1.8568 − 0.3201 = 1.537 eV to 1.8589 − 0.3343 = 1.525 eV, a change of -0.012 eV. Added to HSE06's gap, that gives 2.24 eV. The spectrum below leaves the coupling out.

#### Which transitions are allowed

A transition's oscillator strength along an axis is f = ΔE |r|² / (ħ²/2m), with r the dipole between its two states, read from VASP's file WAVEDER. It is added up over degenerate levels, for one spin. ħ²/2m is 3.810 eV Å². Here and below, physical constants are CODATA's. V1 is the highest filled band and C1 the lowest empty one. Here a transition counts as allowed if f reaches 0.05 along some axis, as forbidden if it stays under 0.001, and as weak in between. These are the lowest at the points of the further run, among those from at most the 11 highest filled bands to at most the 7 lowest empty ones, with r²SCAN+rVV10's own energies.

At (0.5, 0, 0.333):

| ΔE (eV) | From | To | r² along x, y, z (Å²) | f along x | f along y | f along z | Kind |
| --- | --- | --- | --- | --- | --- | --- | --- |
| 1.550 | V1 (Se p 84% and Br p 12%) | C1 (Se p 53% and Br p 28%) | 0.0077, 0.0075, 0.0086 | 0.0031 | 0.0031 | 0.0035 | weak |
| 1.950 | V1 (Se p 84% and Br p 12%) | C2 (Se p 49% and Br p 37%) | 0.1435, 0.0020, 0.0603 | 0.0734 | 0.0010 | 0.0309 | allowed |
| 2.001 | V2 (Se p 64% and Br p 30%) | C1 (Se p 53% and Br p 28%) | 0.1422, 0.0416, 0.0151 | 0.0747 | 0.0219 | 0.0079 | allowed |
| 2.064 | V1 (Se p 84% and Br p 12%) | C3 (Se p 51% and Br p 30%) | 0.1709, 0.0741, 0.0028 | 0.0926 | 0.0401 | 0.0015 | allowed |
| 2.188 | V3 (Se p 64% and Br p 31%) | C1 (Se p 53% and Br p 28%) | 0.1290, 0.0167, 0.0706 | 0.0741 | 0.0096 | 0.0406 | allowed |
| 2.235 | V4 (Br p 48% and Se p 46%) | C1 (Se p 53% and Br p 28%) | 0.8338, 0.0049, 0.0366 | 0.4890 | 0.0029 | 0.0215 | allowed |
| 2.338 | V1 (Se p 84% and Br p 12%) | C4 (Se p 53% and Br p 34%) | 0.0014, 0.0525, 0.0333 | 0.0008 | 0.0322 | 0.0204 | weak |
| 2.376 | V5 (Se p 41%, Br p 29% and O p 24%) | C1 (Se p 53% and Br p 28%) | 0.0088, 0.0366, 0.2127 | 0.0055 | 0.0228 | 0.1326 | allowed |
| 2.400 | V2 (Se p 64% and Br p 30%) | C2 (Se p 49% and Br p 37%) | 0.0178, 0.0078, 0.0036 | 0.0112 | 0.0049 | 0.0023 | weak |
| 2.419 | V1 (Se p 84% and Br p 12%) | C5 (Se p 50%, Br p 26% and O p 12%) | 0.0654, 0.0600, 0.0013 | 0.0415 | 0.0381 | 0.0008 | weak |
| 2.515 | V2 (Se p 64% and Br p 30%) | C3 (Se p 51% and Br p 30%) | 0.0073, 0.0037, 0.0368 | 0.0048 | 0.0024 | 0.0243 | weak |
| 2.588 | V3 (Se p 64% and Br p 31%) | C2 (Se p 49% and Br p 37%) | 0.0088, 0.0027, 0.0096 | 0.0060 | 0.0019 | 0.0065 | weak |

At (-0.5, -0.5, -0.5):

| ΔE (eV) | From | To | r² along x, y, z (Å²) | f along x | f along y | f along z | Kind |
| --- | --- | --- | --- | --- | --- | --- | --- |
| 1.631 | V1 (Se p 84% and Br p 12%) | C1 (Se p 55% and Br p 28%) | 0.0090, 0.0029, 0.0005 | 0.0039 | 0.0013 | 0.0002 | weak |
| 1.938 | V1 (Se p 84% and Br p 12%) | C2 (Se p 49% and Br p 36%) | 0.1015, 0.0249, 0.0862 | 0.0516 | 0.0127 | 0.0438 | allowed |
| 2.030 | V1 (Se p 84% and Br p 12%) | C3 (Se p 52% and Br p 29%) | 0.1790, 0.0845, 0.0015 | 0.0954 | 0.0450 | 0.0008 | allowed |
| 2.095 | V2 (Se p 64% and Br p 30%) | C1 (Se p 55% and Br p 28%) | 0.1705, 0.0119, 0.0552 | 0.0938 | 0.0066 | 0.0304 | allowed |
| 2.244 | V3 (Se p 62% and Br p 31%) | C1 (Se p 55% and Br p 28%) | 0.0275, 0.0003, 0.0253 | 0.0162 | 0.0002 | 0.0149 | weak |
| 2.323 | V4 (Br p 48% and Se p 47%) | C1 (Se p 55% and Br p 28%) | 0.9274, 0.0112, 0.0765 | 0.5654 | 0.0069 | 0.0466 | allowed |
| 2.359 | V1 (Se p 84% and Br p 12%) | C4 (Se p 52% and Br p 35%) | 0.0072, 0.0320, 0.0328 | 0.0045 | 0.0198 | 0.0203 | weak |
| 2.401 | V1 (Se p 84% and Br p 12%) | C5 (Se p 49%, Br p 29% and O p 11%) | 0.1242, 0.0680, 0.0154 | 0.0783 | 0.0428 | 0.0097 | allowed |
| 2.401 | V2 (Se p 64% and Br p 30%) | C2 (Se p 49% and Br p 36%) | 0.0164, 0.0310, 0.0424 | 0.0104 | 0.0195 | 0.0267 | weak |
| 2.494 | V2 (Se p 64% and Br p 30%) | C3 (Se p 52% and Br p 29%) | 0.0038, 0.0045, 0.0871 | 0.0025 | 0.0030 | 0.0570 | allowed |
| 2.528 | V5 (Se p 45%, Br p 29% and O p 21%) | C1 (Se p 55% and Br p 28%) | 0.0363, 0.0455, 0.0384 | 0.0241 | 0.0302 | 0.0255 | weak |
| 2.550 | V3 (Se p 62% and Br p 31%) | C2 (Se p 49% and Br p 36%) | 0.0007, 0.0021, 0.0052 | 0.0005 | 0.0014 | 0.0035 | weak |

At (-0.5, 0, -0.5):

| ΔE (eV) | From | To | r² along x, y, z (Å²) | f along x | f along y | f along z | Kind |
| --- | --- | --- | --- | --- | --- | --- | --- |
| 1.535 | V1 (Se p 84% and Br p 12%) | C1 (Se p 53% and Br p 28%) | 0.0076, 0.0084, 0.0083 | 0.0031 | 0.0034 | 0.0033 | weak |
| 1.949 | V1 (Se p 84% and Br p 12%) | C2 (Se p 49% and Br p 37%) | 0.1474, 0.0018, 0.0716 | 0.0755 | 0.0009 | 0.0367 | allowed |
| 1.990 | V2 (Se p 64% and Br p 30%) | C1 (Se p 53% and Br p 28%) | 0.1309, 0.0417, 0.0009 | 0.0684 | 0.0218 | 0.0005 | allowed |
| 2.058 | V1 (Se p 84% and Br p 12%) | C3 (Se p 51% and Br p 30%) | 0.1832, 0.0717, 0.0017 | 0.0989 | 0.0387 | 0.0009 | allowed |
| 2.166 | V3 (Se p 64% and Br p 31%) | C1 (Se p 53% and Br p 28%) | 0.1794, 0.0277, 0.0992 | 0.1020 | 0.0157 | 0.0564 | allowed |
| 2.223 | V4 (Br p 49% and Se p 46%) | C1 (Se p 53% and Br p 28%) | 0.7930, 0.0010, 0.0135 | 0.4628 | 0.0006 | 0.0079 | allowed |
| 2.335 | V1 (Se p 84% and Br p 12%) | C4 (Se p 53% and Br p 34%) | 0.0008, 0.0535, 0.0342 | 0.0005 | 0.0328 | 0.0210 | weak |
| 2.356 | V5 (Se p 41%, Br p 28% and O p 24%) | C1 (Se p 53% and Br p 28%) | 0.0146, 0.0296, 0.2852 | 0.0091 | 0.0183 | 0.1764 | allowed |
| 2.404 | V2 (Se p 64% and Br p 30%) | C2 (Se p 49% and Br p 37%) | 0.0140, 0.0064, 0.0050 | 0.0089 | 0.0040 | 0.0032 | weak |
| 2.438 | V1 (Se p 84% and Br p 12%) | C5 (Se p 51%, Br p 26% and O p 12%) | 0.0609, 0.0513, 0.0007 | 0.0390 | 0.0328 | 0.0004 | weak |
| 2.513 | V2 (Se p 64% and Br p 30%) | C3 (Se p 51% and Br p 30%) | 0.0015, 0.0008, 0.0460 | 0.0010 | 0.0005 | 0.0304 | weak |
| 2.580 | V3 (Se p 64% and Br p 31%) | C2 (Se p 49% and Br p 37%) | 0.0026, 0.0020, 0.0023 | 0.0017 | 0.0014 | 0.0015 | weak |

At Γ:

| ΔE (eV) | From | To | r² along x, y, z (Å²) | f along x | f along y | f along z | Kind |
| --- | --- | --- | --- | --- | --- | --- | --- |
| 1.680 | V1 (Se p 76% and Br p 20%) | C1 (Se p 53% and Br p 31%) | 0.0127, 0.0107, 0.0018 | 0.0056 | 0.0047 | 0.0008 | weak |
| 2.031 | V1 (Se p 76% and Br p 20%) | C2 (Se p 47% and Br p 34%) | 0.0009, 0.0388, 0.1601 | 0.0005 | 0.0207 | 0.0854 | allowed |
| 2.108 | V2 (Se p 61% and Br p 34%) | C1 (Se p 53% and Br p 31%) | 0.0041, 0.0080, 0.0167 | 0.0023 | 0.0044 | 0.0092 | weak |
| 2.132 | V1 (Se p 76% and Br p 20%) | C3 (Se p 53% and Br p 29%) | 0.1709, 0.0864, 0.0160 | 0.0956 | 0.0484 | 0.0089 | allowed |
| 2.293 | V3 (Se p 64% and Br p 29%) | C1 (Se p 53% and Br p 31%) | 0.0113, 0.0086, 0.0069 | 0.0068 | 0.0052 | 0.0041 | weak |
| 2.338 | V1 (Se p 76% and Br p 20%) | C4 (Se p 53% and Br p 34%) | 0.0570, 0.0103, 0.0099 | 0.0350 | 0.0063 | 0.0061 | weak |
| 2.459 | V2 (Se p 61% and Br p 34%) | C2 (Se p 47% and Br p 34%) | 0.0089, 0.0085, 0.0006 | 0.0057 | 0.0055 | 0.0004 | weak |
| 2.470 | V1 (Se p 76% and Br p 20%) | C5 (Se p 49%, Br p 30% and O p 11%) | 0.0329, 0.0895, 0.0000 | 0.0213 | 0.0580 | 0.0000 | allowed |
| 2.474 | V4 (Se p 44%, Br p 36% and O p 15%) | C1 (Se p 53% and Br p 31%) | 0.2789, 0.0235, 0.1721 | 0.1810 | 0.0152 | 0.1117 | allowed |
| 2.559 | V2 (Se p 61% and Br p 34%) | C3 (Se p 53% and Br p 29%) | 0.0144, 0.0073, 0.0001 | 0.0097 | 0.0049 | 0.0001 | weak |
| 2.587 | V5 (Se p 54% and Br p 35%) | C1 (Se p 53% and Br p 31%) | 0.0004, 0.0992, 0.0136 | 0.0003 | 0.0673 | 0.0093 | allowed |
| 2.644 | V3 (Se p 64% and Br p 29%) | C2 (Se p 47% and Br p 34%) | 0.0084, 0.0000, 0.0050 | 0.0058 | 0.0000 | 0.0035 | weak |

The lowest transition, at (-0.5, 0, -0.5), goes from Se p 84% and Br p 12% to Se p 53% and Br p 28%. It is weak, with f = 0.003 along y. The lowest allowed one at the points listed lies 0.403 eV higher, at (-0.5, -0.5, -0.5).

#### The spectrum

These are rows of VASP's imaginary part, every 0.1 eV and then every 0.5, on the 4×3×3 mesh, from just under the gap, before any shift.

```
  frequency dependent IMAGINARY DIELECTRIC FUNCTION (independent particle, no local field effects) density-density
     E(ev)      X         Y         Z        XY        YZ        ZX
    1.300000    0.000000    0.000000    0.000000    0.000000    0.000000    0.000000
    1.400000    0.000000    0.000000    0.000000    0.000000    0.000000    0.000000
    1.500000    0.000000    0.000000    0.000000    0.000000    0.000000    0.000000
    1.600000    0.063680    0.077448    0.060308   -0.005075    0.009193    0.003393
    1.700000    0.000000    0.000000    0.000000    0.000000    0.000000    0.000000
    1.800000    0.000000    0.000000    0.000000    0.000000    0.000000    0.000000
    1.900000    0.000000    0.000000    0.000000    0.000000    0.000000    0.000000
    2.000000    0.898047    0.263263    0.892055   -0.078409    0.421503   -0.436220
    2.100000    2.210126    1.231117    0.488593    1.337727    0.056040   -0.160684
    2.200000    0.555204    0.110063    0.366992    0.120402   -0.173922   -0.271332
    2.300000    2.822394    0.182496    0.395661    0.358320   -0.184379   -0.841364
    2.400000    2.522458    0.891475    1.437613    0.698946   -0.641491   -1.088819
    2.500000    2.239648    1.493980    1.889467    0.781081   -0.910237   -1.140340
    2.600000    2.177075    2.908956    1.166795    0.831753   -0.931181   -1.072483
    2.700000    1.937919    1.426396    0.856096    0.229183   -0.298468   -0.591318
    2.800000    2.944466    1.997537    2.648934   -0.242947   -0.955552   -0.091315
    2.900000    2.176234    1.833227    2.670619   -0.499167   -1.421922    0.857479
    3.000000    7.411862    2.691611    3.777002    0.385071   -1.626049   -3.487867
    3.100000    5.245838    6.641155    5.342030    2.725856   -3.364385   -3.417254
    3.200000    5.496430    3.697519    2.459316    1.796029   -1.005630    0.057671
    3.300000    2.128457    2.451738    1.736014    1.264765   -0.617109    0.024685
    3.400000    2.591770    3.312338    2.617036    0.909563   -1.170489    0.226093
    3.500000    3.478177    4.399621    2.616318    1.545432   -1.555514   -0.039681
    3.600000    2.824258    3.116330    2.357270    0.025478   -0.788963    0.331957
    3.700000    3.248620    3.158532    2.755348    0.761588   -0.624980    0.503161
    3.800000    4.627683    3.382669    3.586071    1.617748   -0.666212    1.426761
    3.900000    4.832268    3.586293    2.981292    1.712463   -0.112823    0.908319
    4.000000    4.733090    4.107518    3.064366    0.705264   -0.438719    1.201452
    4.100000    3.558916    3.474389    1.815722    1.386649   -0.104803    0.050043
    4.200000    3.258328    3.381536    2.927522    1.365694    0.423423   -0.088244
    4.300000    2.633195    2.316091    2.294750    0.782734   -0.466854   -0.459345
    4.400000    2.865132    2.888431    2.433133    0.650487    0.111302   -0.101356
    4.500000    3.078659    3.357290    2.825169    0.923070    0.325730    0.117279
    4.600000    3.113449    2.134057    2.042337    0.660859    0.080315    0.026859
    4.700000    2.576359    2.503060    2.641151    0.084061    0.155520   -0.116474
    4.800000    2.608016    2.276681    2.892891   -0.120228   -0.543434   -0.120463
    4.900000    2.010250    1.537871    2.134828   -0.005196    0.115667   -0.145062
    5.000000    2.488181    2.361647    3.149966   -0.081618    0.580644   -0.830946
    5.100000    2.325326    2.421847    2.485273    0.100620   -0.254616   -0.357887
    5.200000    2.688935    1.931646    2.578029    0.026907    0.183975   -0.608195
    5.300000    2.279863    1.932725    2.940041    0.012305   -0.396706   -0.232840
    5.400000    2.180697    1.437363    2.531228    0.347390   -0.109904   -0.169444
    5.500000    1.423119    2.093414    1.929211   -0.088345    0.317641   -0.224763
    5.600000    1.594676    1.911495    1.956260    0.222296    0.175959   -0.140207
    5.700000    1.833699    2.126796    2.832878    0.332883    0.304577   -0.070613
    5.800000    1.870747    3.168700    2.689605   -0.270331    0.608109   -0.326345
    5.900000    1.433495    4.741311    2.175679   -0.329521    1.118317   -0.413071
    6.000000    2.011742    1.998927    1.936519    0.082300    0.250894    0.292688
    6.100000    2.036289    2.352530    2.177700    0.192177    0.067812    0.319928
    6.200000    2.139814    2.680582    1.866825    0.511916   -0.053629   -0.035631
    6.300000    2.805154    3.520122    2.037717    0.930705    0.525872   -0.154886
    6.400000    2.107415    2.679000    1.481655   -0.665291   -0.160492    0.213322
    6.500000    2.076610    2.291706    1.820737   -0.373192   -0.674350    0.319975
    6.600000    1.838655    2.933666    1.481547   -0.477754   -0.728135    0.413939
    6.700000    2.178816    2.575126    1.993067    0.098669   -0.693946   -0.107222
    6.800000    2.671883    1.838118    1.928701    0.687041   -0.151856    0.201706
    6.900000    4.664107    3.244772    1.614447    1.158490   -0.459976    0.362926
    7.000000    2.345350    2.587110    2.108241    0.115169   -0.051155   -0.591819
    7.100000    3.048323    3.869574    2.109967    0.617584   -0.341802   -0.169551
    7.200000    3.068167    4.085588    2.428700    1.202137   -0.362162   -0.327226
    7.300000    2.472938    3.394547    2.639018    0.184306   -0.649345   -0.116282
    7.400000    3.396068    4.575825    2.929161    0.176459   -1.093332   -0.111577
    7.500000    2.576003    2.785302    2.258298   -0.484589   -0.553028    0.069999
    7.600000    2.454816    3.111907    3.515144   -0.191455   -0.431813    0.207951
    7.700000    2.339437    1.855325    2.175510    0.025075   -0.700656    0.018621
    7.800000    2.761097    2.851916    2.533846   -0.443322    0.288013    0.173059
    7.900000    3.247972    2.338644    2.246053   -0.292212   -0.339321    0.750476
    8.000000    2.554195    2.663988    2.198220   -0.376631    0.323214    0.399243
    8.100000    2.501403    2.825619    2.112725   -0.272372   -0.052572    0.293676
    8.200000    3.113528    3.586764    3.108098   -0.426323    1.119076   -0.573181
    8.300000    2.925062    2.121366    2.496497    0.159904    0.684826   -0.143155
    8.400000    3.053220    2.304586    2.891870    0.107077    0.812111   -0.266826
    8.500000    2.850198    2.457164    2.610719    0.014131    0.730643   -0.144792
    8.600000    3.011160    1.871247    2.155884    0.046622    0.496276   -0.103167
    8.700000    2.317122    2.220876    2.741768    0.101934    0.385349   -0.237382
    8.800000    2.368677    1.776612    2.365893    0.127445    0.062247   -0.032509
    8.900000    2.245236    1.805612    2.253013    0.182187    0.291265   -0.272767
    9.000000    2.406108    1.950093    2.195491    0.050199    0.057856   -0.301845
    9.100000    2.538074    2.673811    3.952599    0.232628    0.022118   -0.501068
    9.200000    2.188192    2.144093    2.904905   -0.082891    0.086782   -0.398881
    9.300000    2.688147    2.756468    3.172808   -0.131235    0.147934   -0.178843
    9.400000    2.716982    2.176972    2.335364   -0.173637    0.207852    0.057001
    9.500000    2.553900    2.673324    2.639354   -0.444280    0.151908   -0.090604
    9.600000    2.589667    2.335385    2.332605   -0.190341    0.065443   -0.162129
    9.700000    2.967079    2.740470    2.509637    0.043320   -0.059065   -0.297535
    9.800000    2.671591    3.102060    2.697963   -0.151710    0.241872   -0.071418
    9.900000    3.516703    3.021317    3.701321   -0.445385    0.502550   -0.445139
   10.000000    3.236999    3.158773    3.630221   -0.252645    0.202698   -0.225343
   10.100000    3.366844    3.366149    3.705997    0.027060    0.790539   -0.140191
   10.200000    3.168319    4.493136    3.829581   -0.105209    0.028324    0.054587
   10.300000    4.455048    8.794911    5.572899   -1.172066    1.528581   -0.165108
   10.400000    4.563287    4.222781    4.888349   -0.624044   -0.455532    0.559789
   10.500000    4.082851    3.561383    5.332286   -0.259768    0.387136    0.865641
   10.600000    3.003957    3.204977    3.098093   -0.394213    0.060535   -0.042925
   10.700000    2.833305    2.521032    2.646216   -0.260066   -0.099669    0.074254
   10.800000    2.778691    2.358560    2.891313   -0.109828   -0.004944   -0.144528
   10.900000    3.530312    3.941678    3.296672    0.400688    0.560179   -0.182576
   11.000000    2.727888    2.556438    2.544323   -0.435569   -0.018077    0.063352
   11.100000    2.319031    2.552285    2.657158   -0.293580   -0.010696    0.117723
   11.200000    2.290544    2.306841    2.437488   -0.286760    0.122405    0.043273
   11.300000    2.212715    2.899222    2.514300   -0.613016    0.252179    0.061602
   11.400000    2.118360    2.297566    2.258185   -0.159991    0.128737    0.238436
   11.500000    1.872735    2.786174    2.175417   -0.150451    0.171711    0.320266
   12.000000    2.188887    2.262901    2.213283   -0.031795    0.044650   -0.047438
   12.500000    2.550845    2.120022    2.199928   -0.128653   -0.300243    0.331690
   13.000000    1.552384    1.585920    1.384285    0.009548    0.021349    0.059749
   13.500000    1.330064    1.414765    1.489035   -0.064588    0.071959   -0.070731
   14.000000    1.232448    1.194546    1.344379   -0.053856    0.090913   -0.069429
   14.500000    1.319749    1.140225    1.275479   -0.054385    0.105669   -0.005289
   15.000000    1.196301    1.066928    0.992272   -0.033850    0.067139    0.045414
   15.500000    0.932621    1.127250    0.890831   -0.050032    0.044233    0.055317
   16.000000    0.861027    0.922446    0.931713   -0.007719    0.020659    0.035081
   16.500000    0.879270    0.942601    0.940796    0.023616    0.069539    0.066081
   17.000000    0.655035    0.793609    0.877178   -0.025344   -0.074823    0.048421
   17.500000    0.680708    0.731190    0.730292   -0.024719    0.018552   -0.015207
   18.000000    0.760890    0.681432    0.766542    0.002941   -0.013903    0.033663
   18.500000    0.640503    0.596531    0.587266   -0.012661   -0.036375   -0.006660
   19.000000    0.539140    0.448296    0.583092    0.000196   -0.004868   -0.012182
   19.500000    0.531708    0.483865    0.596148   -0.002678    0.013918    0.018213
   20.000000    0.567279    0.521040    0.656754   -0.014139    0.005537    0.016950
   20.500000    0.534949    0.624566    0.674795    0.014330    0.082322    0.002351
   21.000000    0.674830    0.622879    0.666012    0.021185    0.006707   -0.005995
   21.500000    0.664759    0.614028    0.680685   -0.061005    0.029035    0.077959
   22.000000    0.523059    0.563425    0.543969    0.057954    0.023415    0.022875
   22.500000    0.611906    0.628317    0.583597   -0.004643   -0.061727   -0.010495
   23.000000    0.454451    0.571602    0.480926    0.015527   -0.004916   -0.003015
   23.500000    0.484311    0.486076    0.422707    0.001261   -0.022852   -0.018399
   24.000000    0.349044    0.448307    0.410734    0.002275    0.001447   -0.000040
```

Every transition under 30 eV was moved up by the 0.718 eV that brings the gap to HSE06's, with its dipole kept, and ε₁ was found again. That takes the mean static permittivity from 4.31 to 3.92, with principal values from 3.56 to 4.40.

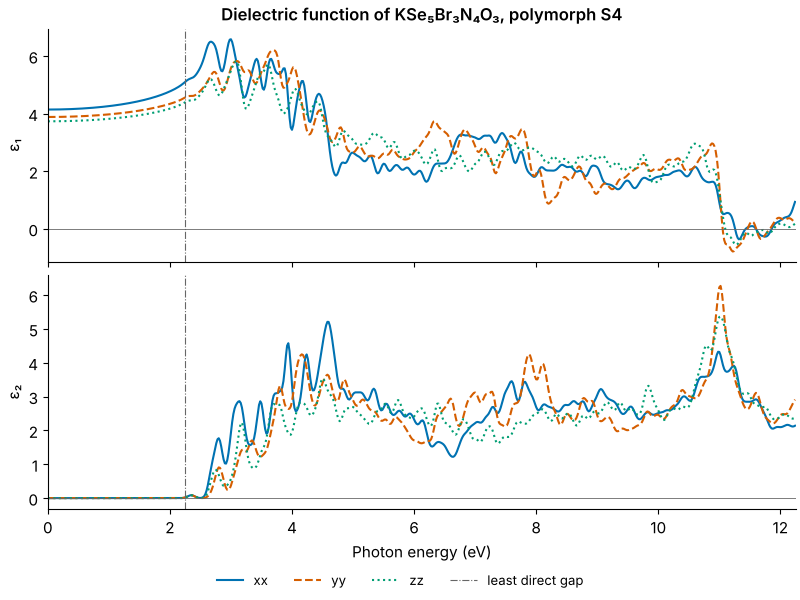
The real (top) and imaginary (bottom) diagonal parts of the dielectric tensor from independent transitions in r²SCAN+rVV10, moved up by 0.72 eV to HSE06's gap, smoothed by 0.05 eV.

The table gives the tensor that results, in the axes above, each value as a mean over 0.02 eV. The complex index is n + ik = √ε, the absorption coefficient is α = 4πk/λ, and the reflectance face on is |(√ε − 1)/(√ε + 1)|². In the table n, k and α are those of the mean of the tensor's diagonal, and R is the mean over its three principal polarisations.

| Energy (eV) | ε₁ xx | ε₁ yy | ε₁ zz | ε₁ xy | ε₁ xz | ε₁ yz | ε₂ xx | ε₂ yy | ε₂ zz | ε₂ xy | ε₂ xz | ε₂ yz | n | k | α (1/µm) | R (%) |
| --- | --- | --- | --- | --- | --- | --- | --- | --- | --- | --- | --- | --- | --- | --- | --- | --- |
| 0.0 | 4.14 | 3.88 | 3.73 | 0.29 | -0.12 | -0.22 | 0.00 | 0.00 | 0.00 | 0.00 | 0.00 | 0.00 | 1.980 | 0.000 | 0.00 | 10.8 |
| 0.5 | 4.17 | 3.90 | 3.75 | 0.29 | -0.12 | -0.22 | 0.00 | 0.00 | 0.00 | 0.00 | 0.00 | 0.00 | 1.985 | 0.000 | 0.00 | 10.9 |
| 1.0 | 4.26 | 3.97 | 3.82 | 0.31 | -0.13 | -0.24 | 0.00 | 0.00 | 0.00 | 0.00 | 0.00 | 0.00 | 2.004 | 0.000 | 0.00 | 11.1 |
| 1.3 | 4.35 | 4.04 | 3.88 | 0.33 | -0.14 | -0.25 | 0.00 | 0.00 | 0.00 | 0.00 | 0.00 | 0.00 | 2.023 | 0.000 | 0.00 | 11.4 |
| 1.4 | 4.39 | 4.07 | 3.91 | 0.33 | -0.15 | -0.26 | 0.00 | 0.00 | 0.00 | 0.00 | 0.00 | 0.00 | 2.031 | 0.000 | 0.00 | 11.5 |
| 1.5 | 4.44 | 4.10 | 3.94 | 0.34 | -0.15 | -0.27 | 0.00 | 0.00 | 0.00 | 0.00 | 0.00 | 0.00 | 2.040 | 0.000 | 0.00 | 11.7 |
| 1.6 | 4.49 | 4.14 | 3.98 | 0.35 | -0.16 | -0.27 | 0.00 | 0.00 | 0.00 | 0.00 | 0.00 | 0.00 | 2.050 | 0.000 | 0.00 | 11.8 |
| 1.7 | 4.54 | 4.18 | 4.02 | 0.36 | -0.17 | -0.28 | 0.00 | 0.00 | 0.00 | 0.00 | 0.00 | 0.00 | 2.061 | 0.000 | 0.00 | 12.0 |
| 1.8 | 4.61 | 4.23 | 4.06 | 0.38 | -0.18 | -0.29 | 0.00 | 0.00 | 0.00 | 0.00 | 0.00 | 0.00 | 2.073 | 0.000 | 0.00 | 12.1 |
| 1.9 | 4.68 | 4.28 | 4.11 | 0.39 | -0.19 | -0.30 | 0.00 | 0.00 | 0.00 | 0.00 | 0.00 | 0.00 | 2.087 | 0.000 | 0.00 | 12.4 |
| 2.0 | 4.77 | 4.34 | 4.17 | 0.41 | -0.20 | -0.32 | 0.00 | 0.00 | 0.00 | 0.00 | 0.00 | 0.00 | 2.104 | 0.000 | 0.00 | 12.6 |
| 2.1 | 4.87 | 4.41 | 4.24 | 0.43 | -0.22 | -0.33 | 0.00 | 0.00 | 0.00 | 0.00 | 0.00 | 0.00 | 2.123 | 0.000 | 0.00 | 12.9 |
| 2.2 | 5.01 | 4.50 | 4.33 | 0.46 | -0.24 | -0.35 | 0.00 | 0.00 | 0.00 | 0.00 | 0.00 | 0.00 | 2.147 | 0.000 | 0.00 | 13.2 |
| 2.3 | 5.22 | 4.65 | 4.48 | 0.51 | -0.26 | -0.37 | 0.03 | 0.04 | 0.03 | -0.01 | 0.00 | 0.01 | 2.187 | 0.008 | 0.20 | 13.8 |
| 2.4 | 5.22 | 4.57 | 4.41 | 0.48 | -0.33 | -0.37 | 0.01 | 0.02 | 0.02 | 0.01 | 0.00 | -0.01 | 2.175 | 0.004 | 0.09 | 13.6 |
| 2.5 | 5.58 | 4.79 | 4.65 | 0.57 | -0.38 | -0.40 | 0.00 | 0.00 | 0.00 | 0.00 | 0.00 | 0.00 | 2.238 | 0.000 | 0.00 | 14.5 |
| 2.6 | 6.17 | 5.03 | 4.98 | 0.66 | -0.55 | -0.39 | 0.00 | 0.00 | 0.00 | 0.00 | 0.00 | 0.00 | 2.322 | 0.000 | 0.00 | 15.7 |
| 2.7 | 6.10 | 5.42 | 5.22 | 0.89 | -0.28 | -0.43 | 1.17 | 0.21 | 0.78 | -0.07 | -0.58 | 0.33 | 2.367 | 0.153 | 4.18 | 16.6 |
| 2.8 | 5.72 | 5.16 | 4.37 | 1.03 | -0.28 | -0.75 | 2.70 | 1.32 | 0.90 | 1.17 | -0.34 | -0.17 | 2.283 | 0.360 | 10.21 | 16.0 |
| 2.9 | 5.69 | 4.72 | 5.09 | 0.13 | -0.57 | -0.99 | 0.43 | 0.13 | 0.27 | 0.14 | -0.22 | -0.13 | 2.274 | 0.061 | 1.78 | 15.0 |
| 3.0 | 7.42 | 5.67 | 5.56 | 0.63 | -0.75 | -1.15 | 1.80 | 0.11 | 0.26 | 0.21 | -0.51 | -0.12 | 2.497 | 0.145 | 4.41 | 18.2 |
| 3.1 | 5.77 | 5.87 | 6.21 | 1.23 | -1.12 | -1.01 | 2.18 | 0.48 | 0.70 | 0.51 | -0.75 | -0.36 | 2.450 | 0.229 | 7.20 | 17.7 |
| 3.2 | 4.18 | 5.30 | 3.98 | -0.30 | 0.87 | -0.28 | 2.52 | 1.71 | 2.42 | 1.16 | -1.49 | -1.08 | 2.179 | 0.508 | 16.49 | 17.4 |
| 3.3 | 5.57 | 6.43 | 4.58 | 0.38 | 0.06 | -0.58 | 1.41 | 1.54 | 0.73 | 0.37 | -0.58 | -0.42 | 2.364 | 0.259 | 8.67 | 16.8 |
| 3.4 | 6.19 | 4.98 | 5.08 | 0.30 | 0.30 | -0.53 | 1.25 | 1.32 | 0.59 | -0.09 | -0.22 | -0.08 | 2.338 | 0.225 | 7.76 | 16.4 |
| 3.5 | 4.43 | 5.96 | 5.94 | 0.45 | 0.17 | -0.84 | 3.86 | 1.11 | 1.57 | -0.50 | 0.30 | -0.56 | 2.378 | 0.459 | 16.27 | 19.0 |
| 3.6 | 6.22 | 6.30 | 6.55 | 0.55 | 0.65 | -1.48 | 0.75 | 1.20 | 1.26 | -0.14 | -0.02 | -0.75 | 2.530 | 0.212 | 7.72 | 18.8 |
| 3.7 | 6.58 | 6.27 | 5.06 | 1.64 | -1.71 | -0.37 | 4.02 | 2.56 | 3.30 | 0.03 | -1.74 | -1.54 | 2.529 | 0.651 | 24.40 | 21.0 |
| 3.8 | 5.96 | 6.52 | 5.09 | 1.77 | -0.14 | -0.80 | 4.41 | 4.84 | 3.79 | 1.87 | -2.48 | -2.02 | 2.564 | 0.847 | 32.63 | 22.8 |
| 3.9 | 7.86 | 5.86 | 4.44 | 1.66 | 1.39 | -0.04 | 3.36 | 3.00 | 2.36 | 1.18 | -0.31 | -1.02 | 2.527 | 0.575 | 22.73 | 20.2 |
| 4.0 | 3.03 | 5.82 | 4.82 | 0.36 | 0.76 | -0.56 | 2.06 | 2.19 | 1.68 | 1.16 | 0.15 | -0.38 | 2.183 | 0.453 | 18.35 | 15.2 |
| 4.1 | 4.51 | 4.77 | 4.48 | 0.14 | 0.99 | -0.23 | 2.84 | 3.90 | 3.47 | 0.85 | 0.22 | -1.37 | 2.269 | 0.750 | 31.18 | 19.2 |
| 4.2 | 5.94 | 3.92 | 4.19 | 0.13 | 1.68 | 0.85 | 3.43 | 4.27 | 2.60 | 1.23 | 0.04 | -1.82 | 2.290 | 0.749 | 31.90 | 20.7 |
| 4.3 | 3.61 | 3.45 | 4.31 | -0.48 | 0.20 | 0.80 | 2.99 | 3.66 | 2.37 | 0.22 | 0.40 | -1.20 | 2.077 | 0.724 | 31.55 | 17.9 |
| 4.4 | 4.36 | 4.13 | 4.20 | 0.52 | 0.39 | 0.41 | 3.24 | 2.88 | 2.82 | 0.86 | 0.61 | -0.47 | 2.169 | 0.687 | 30.65 | 17.4 |
| 4.5 | 4.13 | 3.65 | 3.28 | 0.58 | 0.93 | 1.23 | 5.03 | 3.95 | 4.51 | 1.43 | 1.16 | -0.97 | 2.180 | 1.031 | 47.02 | 22.2 |
| 4.6 | 2.42 | 3.04 | 3.10 | -0.31 | -0.21 | 0.78 | 7.15 | 5.07 | 3.55 | 2.37 | 1.41 | 0.04 | 2.102 | 1.250 | 58.28 | 24.2 |
| 4.7 | 1.94 | 3.44 | 2.73 | -0.89 | -0.94 | 0.47 | 4.02 | 2.87 | 3.06 | 1.01 | 1.14 | 0.02 | 1.868 | 0.888 | 42.29 | 19.0 |
| 4.8 | 3.03 | 4.37 | 3.51 | 0.39 | -1.17 | 0.30 | 3.13 | 2.97 | 1.84 | 0.96 | 0.23 | -0.18 | 2.017 | 0.656 | 31.94 | 15.9 |
| 4.9 | 2.21 | 2.54 | 3.07 | -0.71 | -0.45 | 0.95 | 2.67 | 2.87 | 2.38 | 1.22 | -0.05 | -0.03 | 1.776 | 0.742 | 36.85 | 15.2 |
| 5.0 | 2.28 | 2.16 | 2.72 | -0.85 | -0.20 | 0.59 | 3.35 | 2.99 | 2.74 | 1.05 | -0.56 | -0.48 | 1.767 | 0.857 | 43.41 | 16.7 |
| 5.1 | 2.61 | 3.25 | 3.23 | -1.18 | -0.24 | 0.91 | 2.81 | 2.73 | 2.28 | 0.88 | -0.13 | -0.16 | 1.874 | 0.696 | 35.97 | 15.9 |
| 5.2 | 2.22 | 2.58 | 3.16 | -0.68 | -0.08 | 0.77 | 2.98 | 2.97 | 2.18 | 0.54 | -0.13 | -0.05 | 1.795 | 0.755 | 39.78 | 15.3 |
| 5.3 | 2.85 | 2.49 | 3.32 | -0.85 | -0.01 | 0.34 | 3.14 | 2.59 | 1.96 | 0.84 | -0.02 | 0.24 | 1.837 | 0.698 | 37.48 | 14.9 |
| 5.4 | 1.64 | 2.45 | 3.09 | -1.17 | -0.47 | 0.21 | 3.02 | 2.72 | 2.81 | 0.05 | 0.07 | 0.16 | 1.748 | 0.815 | 44.60 | 16.5 |
| 5.5 | 2.61 | 2.82 | 3.43 | -0.85 | -0.47 | 0.07 | 2.38 | 2.12 | 2.59 | -0.17 | -0.13 | -0.30 | 1.835 | 0.644 | 35.88 | 13.4 |
| 5.6 | 1.70 | 2.33 | 2.53 | -0.56 | -0.24 | 0.58 | 2.40 | 1.78 | 2.33 | -0.14 | -0.29 | -0.02 | 1.623 | 0.668 | 37.94 | 11.8 |
| 5.7 | 2.37 | 2.39 | 3.27 | -0.25 | -0.32 | 0.49 | 2.05 | 2.82 | 2.90 | -0.24 | -0.64 | 0.45 | 1.789 | 0.724 | 41.85 | 13.6 |
| 5.8 | 1.81 | 2.40 | 2.15 | -0.16 | 0.12 | 0.10 | 2.54 | 2.49 | 2.54 | -0.15 | -0.18 | -0.24 | 1.646 | 0.767 | 45.08 | 13.3 |
| 5.9 | 2.42 | 2.44 | 2.61 | -0.19 | 0.18 | 0.38 | 2.62 | 2.19 | 2.81 | -0.02 | -0.80 | 0.18 | 1.739 | 0.731 | 43.70 | 13.5 |
| 6.0 | 1.78 | 2.96 | 3.07 | -0.15 | 0.03 | -0.08 | 2.19 | 1.57 | 2.37 | -0.06 | -0.17 | -0.10 | 1.719 | 0.594 | 36.13 | 11.6 |
| 6.1 | 2.26 | 2.95 | 2.71 | -0.09 | 0.04 | 0.33 | 2.03 | 1.67 | 2.53 | 0.26 | -0.36 | -0.26 | 1.732 | 0.599 | 37.05 | 11.7 |
| 6.2 | 1.25 | 3.46 | 2.03 | -0.56 | 0.30 | 0.65 | 1.60 | 1.61 | 2.18 | 0.06 | -0.33 | 0.15 | 1.600 | 0.562 | 35.32 | 11.0 |
| 6.3 | 2.15 | 3.90 | 2.59 | -0.21 | 0.00 | 0.19 | 1.26 | 1.26 | 1.77 | 0.10 | 0.00 | 0.12 | 1.746 | 0.409 | 26.12 | 9.6 |
| 6.4 | 2.23 | 3.04 | 1.77 | -0.48 | 0.40 | 0.98 | 1.67 | 2.17 | 3.56 | 0.43 | -0.49 | -0.34 | 1.695 | 0.728 | 47.21 | 14.6 |
| 6.5 | 2.30 | 3.25 | 2.52 | -0.16 | 0.11 | 0.38 | 1.84 | 2.99 | 2.28 | -0.41 | -0.21 | 0.49 | 1.771 | 0.668 | 44.03 | 12.6 |
| 6.6 | 2.59 | 3.59 | 2.11 | -0.25 | 0.35 | 0.22 | 1.29 | 3.81 | 2.20 | -0.28 | -0.43 | 0.69 | 1.795 | 0.678 | 45.34 | 13.1 |
| 6.7 | 3.43 | 2.66 | 2.53 | -0.10 | 0.62 | -0.11 | 1.40 | 2.25 | 1.68 | 0.13 | 0.07 | 0.32 | 1.768 | 0.502 | 34.08 | 11.0 |
| 6.8 | 3.28 | 3.41 | 1.99 | 0.02 | 0.28 | -0.22 | 2.25 | 2.51 | 2.64 | 0.36 | 0.44 | 0.19 | 1.830 | 0.674 | 46.45 | 13.7 |
| 6.9 | 3.37 | 2.79 | 1.63 | -0.36 | 0.28 | -0.10 | 1.93 | 2.85 | 2.03 | 0.57 | -0.32 | -0.10 | 1.739 | 0.653 | 45.66 | 13.0 |
| 7.0 | 3.63 | 3.08 | 2.57 | -0.63 | 0.33 | -0.05 | 2.21 | 3.51 | 1.80 | 0.98 | -0.06 | 0.43 | 1.881 | 0.665 | 47.20 | 14.6 |
| 7.1 | 3.14 | 2.95 | 2.63 | -0.71 | 0.49 | -0.49 | 2.45 | 2.69 | 1.47 | -0.65 | 0.10 | -0.15 | 1.811 | 0.609 | 43.80 | 12.2 |
| 7.2 | 2.68 | 1.73 | 2.30 | -0.08 | 0.13 | -0.70 | 2.63 | 3.36 | 2.10 | -1.07 | 0.43 | -0.62 | 1.695 | 0.796 | 58.12 | 14.0 |
| 7.3 | 2.24 | 1.56 | 1.75 | 0.59 | 0.04 | -0.01 | 4.49 | 5.30 | 2.39 | -1.43 | 0.39 | -1.06 | 1.777 | 1.143 | 84.58 | 20.2 |
| 7.4 | 2.79 | 2.47 | 2.78 | 0.54 | -0.34 | -0.24 | 2.45 | 2.29 | 1.77 | 0.01 | 0.22 | -0.50 | 1.750 | 0.620 | 46.52 | 12.1 |
| 7.5 | 2.61 | 2.56 | 2.60 | 0.04 | -0.09 | 0.11 | 3.48 | 1.95 | 2.14 | 0.62 | 0.42 | -0.49 | 1.761 | 0.716 | 54.44 | 13.6 |
| 7.6 | 2.88 | 3.44 | 2.84 | -0.10 | -0.04 | -0.02 | 4.29 | 3.18 | 2.01 | 0.60 | 0.30 | -0.81 | 1.930 | 0.818 | 63.05 | 16.6 |
| 7.7 | 2.29 | 3.09 | 2.56 | -0.11 | -0.28 | 0.77 | 2.49 | 2.78 | 2.61 | 0.06 | -0.28 | -0.83 | 1.785 | 0.736 | 57.40 | 14.6 |
| 7.8 | 2.15 | 3.69 | 2.65 | -0.06 | -0.06 | 0.35 | 4.74 | 4.49 | 2.63 | 0.86 | -0.25 | -0.67 | 1.961 | 1.009 | 79.75 | 19.7 |
| 7.9 | 2.07 | 2.03 | 2.96 | -0.16 | -0.11 | 0.06 | 3.06 | 4.73 | 2.37 | 1.05 | -0.21 | -0.31 | 1.800 | 0.941 | 75.37 | 17.5 |
| 8.0 | 1.70 | 1.84 | 2.68 | -0.69 | -0.11 | -0.05 | 2.66 | 3.31 | 2.52 | 0.34 | 0.25 | -0.62 | 1.670 | 0.848 | 68.72 | 15.5 |
| 8.1 | 2.46 | 1.80 | 2.68 | -0.94 | 0.29 | 0.23 | 3.26 | 5.38 | 3.30 | 0.24 | 0.02 | -1.37 | 1.860 | 1.070 | 87.82 | 20.2 |
| 8.2 | 2.05 | 0.61 | 2.16 | -0.61 | 0.04 | 0.65 | 2.66 | 3.19 | 2.53 | -0.40 | 0.10 | -0.62 | 1.554 | 0.899 | 74.71 | 16.5 |
| 8.3 | 2.00 | 1.45 | 3.20 | -0.26 | 0.27 | 0.60 | 2.56 | 2.67 | 2.59 | -0.19 | 0.03 | -0.39 | 1.679 | 0.775 | 65.23 | 14.6 |
| 8.4 | 2.31 | 1.67 | 2.43 | -0.33 | -0.02 | 0.47 | 2.28 | 1.61 | 2.02 | 0.05 | 0.13 | -0.43 | 1.588 | 0.620 | 52.82 | 10.8 |
| 8.5 | 2.03 | 1.81 | 2.49 | -0.69 | 0.39 | 1.22 | 2.55 | 2.75 | 2.69 | -0.10 | -0.25 | 0.26 | 1.660 | 0.802 | 69.10 | 15.8 |
| 8.6 | 2.34 | 1.85 | 2.02 | -0.28 | 0.22 | 0.88 | 3.16 | 2.45 | 2.62 | -0.47 | 0.86 | -0.73 | 1.660 | 0.827 | 72.06 | 15.0 |
| 8.7 | 2.04 | 2.48 | 2.74 | -0.51 | 0.01 | 0.80 | 2.51 | 2.49 | 2.22 | -0.24 | 0.23 | 0.38 | 1.708 | 0.705 | 62.13 | 13.0 |
| 8.8 | 1.40 | 1.53 | 2.14 | 0.05 | -0.52 | 0.68 | 3.17 | 3.05 | 2.70 | -0.54 | 0.71 | -0.30 | 1.598 | 0.930 | 82.98 | 16.7 |
| 8.9 | 2.66 | 2.12 | 3.02 | -0.11 | -0.57 | 1.25 | 2.77 | 3.11 | 2.57 | -0.37 | -0.25 | 0.48 | 1.793 | 0.785 | 70.79 | 15.4 |
| 9.0 | 2.50 | 1.12 | 2.35 | 0.24 | -0.31 | 0.46 | 2.50 | 2.15 | 2.39 | 0.08 | -0.07 | 0.67 | 1.591 | 0.737 | 67.25 | 12.7 |
| 9.1 | 1.56 | 1.60 | 2.71 | -0.24 | -0.15 | 0.51 | 3.10 | 2.18 | 2.53 | 0.23 | -0.31 | 0.66 | 1.614 | 0.807 | 74.41 | 13.9 |
| 9.2 | 1.51 | 1.41 | 2.04 | -0.32 | -0.12 | 0.06 | 2.90 | 2.30 | 2.58 | 0.06 | 0.00 | 0.67 | 1.537 | 0.844 | 78.68 | 14.0 |
| 9.3 | 1.44 | 1.43 | 2.17 | -0.18 | -0.17 | 0.07 | 2.88 | 1.83 | 2.20 | 0.15 | -0.07 | 0.47 | 1.505 | 0.765 | 72.08 | 12.3 |
| 9.4 | 1.47 | 1.85 | 1.79 | -0.14 | -0.20 | -0.27 | 2.43 | 2.29 | 2.61 | 0.19 | -0.11 | 0.44 | 1.529 | 0.798 | 76.03 | 13.2 |
| 9.5 | 1.67 | 1.88 | 2.28 | -0.12 | -0.01 | -0.15 | 2.55 | 1.92 | 2.48 | 0.06 | -0.14 | 0.20 | 1.576 | 0.735 | 70.78 | 12.2 |
| 9.6 | 1.14 | 1.97 | 1.87 | -0.35 | -0.20 | 0.01 | 2.42 | 1.80 | 2.34 | 0.32 | -0.23 | 0.26 | 1.484 | 0.736 | 71.64 | 12.1 |
| 9.7 | 1.72 | 1.98 | 2.24 | -0.34 | -0.10 | -0.09 | 2.04 | 1.87 | 2.10 | 0.04 | -0.16 | 0.02 | 1.548 | 0.647 | 63.56 | 10.6 |
| 9.8 | 1.84 | 2.39 | 2.76 | -0.39 | -0.22 | -0.17 | 2.52 | 2.83 | 3.14 | 0.57 | -0.32 | 0.26 | 1.732 | 0.817 | 81.19 | 15.0 |
| 9.9 | 1.65 | 2.07 | 1.54 | -0.53 | 0.20 | 0.15 | 2.23 | 1.98 | 2.82 | -0.14 | -0.40 | 0.13 | 1.529 | 0.767 | 76.96 | 12.7 |
| 10.0 | 1.91 | 2.14 | 1.86 | -0.55 | 0.23 | 0.09 | 2.37 | 2.30 | 2.66 | -0.06 | -0.21 | 0.22 | 1.598 | 0.766 | 77.59 | 13.2 |
| 10.1 | 2.11 | 2.27 | 2.23 | -0.50 | 0.29 | 0.15 | 2.56 | 2.18 | 2.13 | -0.15 | -0.03 | 0.19 | 1.640 | 0.698 | 71.41 | 12.2 |
| 10.2 | 1.85 | 2.28 | 2.17 | -0.51 | -0.03 | 0.00 | 2.36 | 2.62 | 2.56 | -0.34 | -0.05 | 0.21 | 1.640 | 0.766 | 79.18 | 13.2 |
| 10.3 | 1.82 | 2.15 | 1.98 | -0.27 | 0.03 | -0.14 | 2.95 | 2.59 | 2.53 | -0.20 | -0.18 | 0.13 | 1.632 | 0.825 | 86.12 | 14.2 |
| 10.4 | 1.71 | 1.47 | 2.09 | 0.18 | 0.00 | 0.20 | 3.05 | 3.30 | 2.87 | -0.23 | -0.23 | -0.07 | 1.627 | 0.944 | 99.54 | 16.6 |
| 10.5 | 1.60 | 2.06 | 2.58 | -0.27 | 0.08 | 0.26 | 2.70 | 2.85 | 2.52 | -0.15 | -0.07 | 0.10 | 1.655 | 0.812 | 86.46 | 14.4 |
| 10.6 | 2.35 | 2.21 | 3.10 | -0.37 | 0.02 | 0.27 | 3.17 | 2.97 | 3.38 | -0.37 | -0.40 | 0.39 | 1.820 | 0.873 | 93.75 | 16.4 |
| 10.7 | 1.52 | 2.52 | 2.78 | -0.21 | 0.11 | 0.09 | 3.84 | 3.16 | 3.63 | -0.29 | -0.22 | 0.14 | 1.800 | 0.985 | 106.77 | 18.5 |
| 10.8 | 1.41 | 2.23 | 1.35 | 0.00 | 0.49 | 0.51 | 3.98 | 3.67 | 5.37 | -0.01 | -0.68 | 0.40 | 1.776 | 1.222 | 133.77 | 22.7 |
| 10.9 | 1.38 | 2.95 | 1.90 | -0.31 | 0.62 | -0.04 | 3.79 | 5.30 | 4.41 | -0.05 | -0.04 | 0.01 | 1.876 | 1.200 | 132.59 | 23.1 |
| 11.0 | 0.72 | 2.69 | 1.11 | -0.71 | 0.21 | 0.75 | 5.24 | 7.85 | 5.52 | -0.76 | -0.08 | 1.25 | 1.986 | 1.561 | 174.07 | 30.4 |
| 11.1 | 1.05 | -0.65 | -0.53 | -0.31 | 0.56 | -1.18 | 3.47 | 4.20 | 5.45 | -0.20 | 0.29 | 0.16 | 1.472 | 1.486 | 167.14 | 29.5 |
| 11.2 | 0.81 | -1.40 | 0.07 | 0.24 | 0.69 | 0.09 | 4.03 | 5.06 | 4.36 | -0.54 | 0.35 | 0.14 | 1.468 | 1.526 | 173.19 | 30.6 |
| 11.3 | -1.00 | -0.67 | -0.59 | 0.31 | -0.12 | 0.00 | 4.20 | 3.89 | 3.53 | -0.85 | -0.34 | -0.17 | 1.264 | 1.533 | 175.55 | 32.1 |
| 11.4 | -0.07 | -0.46 | -0.40 | 0.07 | 0.36 | -0.07 | 2.80 | 2.81 | 2.84 | 0.00 | 0.04 | 0.11 | 1.123 | 1.254 | 144.89 | 26.3 |
| 11.5 | 0.10 | 0.21 | -0.59 | 0.24 | 0.15 | 0.00 | 2.80 | 2.51 | 3.10 | 0.00 | -0.07 | 0.04 | 1.164 | 1.204 | 140.35 | 24.1 |
| 11.6 | 0.32 | 0.45 | 0.17 | 0.21 | 0.15 | 0.07 | 3.20 | 3.56 | 2.82 | 0.39 | -0.05 | 0.58 | 1.326 | 1.203 | 141.46 | 22.8 |
| 11.7 | -0.13 | -0.35 | 0.02 | -0.38 | 0.03 | -0.17 | 2.57 | 2.45 | 2.48 | -0.11 | 0.16 | 0.11 | 1.084 | 1.153 | 136.70 | 23.9 |
| 11.8 | -0.17 | 0.09 | -0.19 | -0.04 | 0.30 | -0.08 | 2.24 | 2.48 | 2.70 | -0.20 | 0.12 | -0.07 | 1.091 | 1.132 | 135.36 | 23.0 |
| 11.9 | 0.39 | 0.34 | 0.14 | 0.00 | 0.28 | -0.05 | 2.10 | 2.16 | 2.34 | -0.30 | 0.04 | 0.10 | 1.120 | 0.982 | 118.45 | 18.0 |
| 12.0 | 0.36 | 0.57 | 0.27 | -0.02 | 0.21 | 0.05 | 2.05 | 2.49 | 2.36 | -0.33 | 0.13 | 0.09 | 1.169 | 0.983 | 119.57 | 17.7 |
| 12.1 | 0.39 | 0.30 | -0.06 | 0.15 | 0.08 | -0.09 | 2.23 | 2.42 | 2.47 | -0.20 | 0.37 | 0.09 | 1.140 | 1.042 | 127.81 | 19.5 |
| 12.2 | 0.46 | 0.31 | 0.04 | 0.23 | 0.08 | -0.17 | 1.93 | 2.78 | 2.15 | -0.28 | 0.23 | 0.17 | 1.133 | 1.009 | 124.72 | 18.4 |
| 12.5 | 0.23 | -0.20 | 0.28 | 0.40 | -0.02 | -0.01 | 2.41 | 2.21 | 2.20 | 0.26 | 0.30 | 0.11 | 1.091 | 1.042 | 132.00 | 20.8 |
| 13.0 | 0.75 | 0.27 | 0.59 | -0.11 | 0.01 | 0.03 | 1.79 | 1.82 | 1.93 | 0.01 | 0.11 | -0.21 | 1.109 | 0.833 | 109.75 | 13.8 |
| 13.5 | -1.03 | -0.27 | -1.11 | -0.01 | -0.15 | 0.40 | 1.66 | 2.05 | 1.80 | -0.17 | -0.07 | 0.09 | 0.775 | 1.186 | 162.26 | 33.1 |
| 14.0 | -0.69 | -0.45 | -0.33 | -0.07 | -0.05 | 0.00 | 1.50 | 1.32 | 1.44 | -0.07 | 0.02 | 0.15 | 0.711 | 0.998 | 141.66 | 27.6 |
| 14.5 | 0.01 | -0.09 | -0.04 | 0.03 | -0.02 | -0.04 | 1.28 | 1.34 | 1.42 | -0.06 | -0.04 | 0.14 | 0.808 | 0.833 | 122.39 | 18.4 |
| 15.0 | -0.04 | -0.03 | -0.07 | 0.01 | 0.01 | 0.00 | 1.17 | 1.21 | 1.30 | -0.04 | -0.03 | 0.12 | 0.768 | 0.798 | 121.35 | 18.4 |
| 15.5 | 0.02 | 0.12 | 0.07 | -0.01 | 0.02 | -0.06 | 1.13 | 1.03 | 1.06 | -0.06 | -0.02 | 0.03 | 0.756 | 0.709 | 111.41 | 15.7 |
| 16.0 | 0.05 | 0.23 | 0.14 | -0.08 | 0.11 | -0.10 | 1.01 | 1.07 | 0.99 | -0.06 | 0.06 | 0.05 | 0.767 | 0.668 | 108.36 | 14.4 |
| 16.5 | 0.05 | 0.03 | 0.12 | 0.03 | -0.06 | -0.09 | 0.89 | 0.96 | 1.02 | 0.02 | 0.06 | 0.07 | 0.717 | 0.669 | 111.85 | 15.6 |
| 17.0 | 0.07 | 0.03 | 0.14 | 0.01 | -0.01 | -0.07 | 0.89 | 0.78 | 0.83 | -0.01 | 0.06 | 0.04 | 0.679 | 0.614 | 105.79 | 15.1 |
| 17.5 | 0.10 | 0.10 | 0.13 | 0.03 | -0.05 | 0.00 | 0.81 | 0.71 | 0.78 | -0.04 | 0.03 | 0.02 | 0.665 | 0.576 | 102.13 | 14.3 |
| 18.0 | 0.23 | 0.24 | 0.22 | 0.03 | -0.02 | -0.03 | 0.77 | 0.75 | 0.73 | 0.04 | 0.02 | 0.02 | 0.712 | 0.525 | 95.84 | 11.2 |
| 18.5 | 0.24 | 0.22 | 0.35 | 0.00 | -0.01 | -0.01 | 0.71 | 0.71 | 0.68 | -0.06 | -0.07 | 0.03 | 0.716 | 0.490 | 91.80 | 10.1 |
| 19.0 | 0.25 | 0.25 | 0.36 | 0.01 | 0.01 | -0.03 | 0.65 | 0.72 | 0.64 | 0.02 | -0.06 | 0.02 | 0.713 | 0.470 | 90.48 | 9.6 |
| 19.5 | 0.25 | 0.28 | 0.43 | 0.01 | 0.00 | -0.02 | 0.65 | 0.59 | 0.61 | -0.01 | -0.04 | 0.01 | 0.713 | 0.432 | 85.41 | 8.7 |
| 20.0 | 0.34 | 0.40 | 0.50 | 0.00 | 0.02 | 0.03 | 0.55 | 0.50 | 0.68 | -0.01 | 0.03 | -0.01 | 0.748 | 0.386 | 78.28 | 6.8 |
| 20.5 | 0.40 | 0.39 | 0.41 | -0.02 | 0.01 | 0.02 | 0.52 | 0.48 | 0.64 | -0.01 | 0.01 | 0.02 | 0.736 | 0.373 | 77.50 | 6.7 |
| 21.0 | 0.44 | 0.51 | 0.40 | 0.03 | 0.00 | -0.03 | 0.53 | 0.55 | 0.66 | 0.00 | 0.00 | 0.09 | 0.769 | 0.376 | 80.09 | 6.0 |
| 21.5 | 0.49 | 0.51 | 0.48 | -0.01 | 0.02 | -0.03 | 0.59 | 0.61 | 0.64 | 0.00 | 0.03 | 0.03 | 0.801 | 0.383 | 83.44 | 5.5 |
| 22.0 | 0.46 | 0.51 | 0.39 | 0.03 | -0.01 | -0.05 | 0.65 | 0.62 | 0.65 | -0.03 | -0.03 | 0.04 | 0.787 | 0.406 | 90.48 | 6.3 |
| 22.5 | 0.40 | 0.39 | 0.35 | 0.08 | 0.02 | -0.03 | 0.57 | 0.55 | 0.58 | -0.04 | -0.02 | 0.01 | 0.728 | 0.389 | 88.74 | 7.3 |
| 23.0 | 0.43 | 0.51 | 0.42 | -0.02 | 0.00 | -0.08 | 0.63 | 0.63 | 0.54 | 0.04 | -0.01 | -0.05 | 0.776 | 0.386 | 89.90 | 6.2 |
| 23.5 | 0.26 | 0.40 | 0.32 | 0.00 | -0.01 | -0.01 | 0.66 | 0.79 | 0.64 | -0.01 | 0.01 | -0.09 | 0.741 | 0.470 | 111.89 | 9.0 |
| 24.0 | 0.28 | 0.31 | 0.29 | 0.02 | -0.01 | 0.00 | 0.41 | 0.48 | 0.45 | 0.01 | -0.01 | -0.01 | 0.643 | 0.347 | 84.33 | 8.8 |
| 24.5 | 0.25 | 0.30 | 0.31 | 0.00 | 0.02 | 0.01 | 0.43 | 0.43 | 0.45 | 0.01 | -0.03 | -0.04 | 0.636 | 0.344 | 85.38 | 9.0 |
| 25.0 | 0.31 | 0.29 | 0.32 | 0.00 | 0.00 | 0.03 | 0.40 | 0.43 | 0.39 | 0.02 | -0.01 | -0.01 | 0.640 | 0.318 | 80.57 | 8.3 |

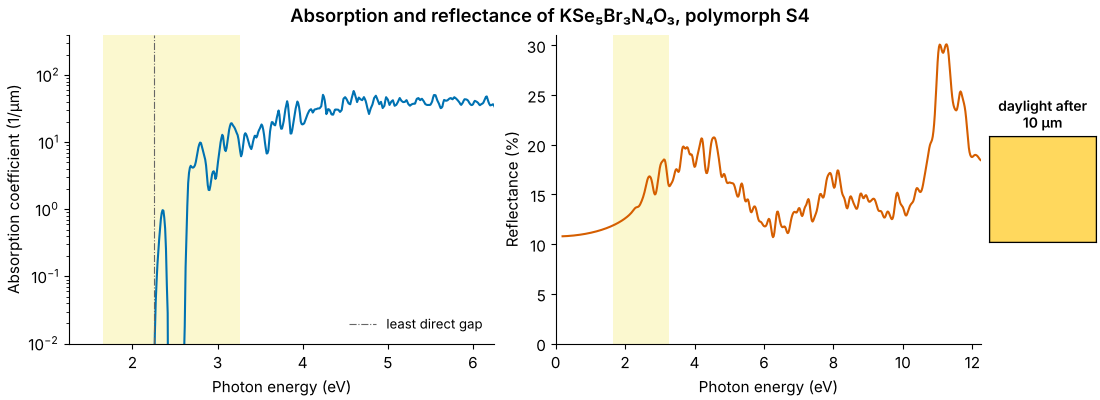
The absorption coefficient of the mean permittivity (left), and the reflectance face on as a mean over polarisations, smoothed by 0.05 eV (middle), moved up by 0.72 eV to HSE06's gap. Yellow marks the visible range. The square is the colour of daylight after 10 µm of the crystal, with no loss to reflection.

Daylight that has passed 10 µm of the crystal has the CIELAB coordinates L* 89, a* 7, b* 66, which is yellow. With no shift it has L* 11, a* 49, b* 20, which is dark red. Daylight and the eye are the CIE's standards, D65 and the observer of 1931.

These are the most prominent peaks of the mean ε₂ between bands below 12 eV, after smoothing by 0.1 eV. The shares are those of the transitions within 0.25 eV of each, by the shells on which they start and end.

| Energy (eV) | ε₂ | Largest shares |
| --- | --- | --- |
| 4.56 | 3.73 | Br p → Se p 24%, Se p → Se p 15% and O p → Se p 13% |
| 7.90 | 3.09 | Se p → Se p 18%, Br p → Se p 9% and O p → Se p 8% |
| 11.02 | 4.80 | N p → N p 20% |

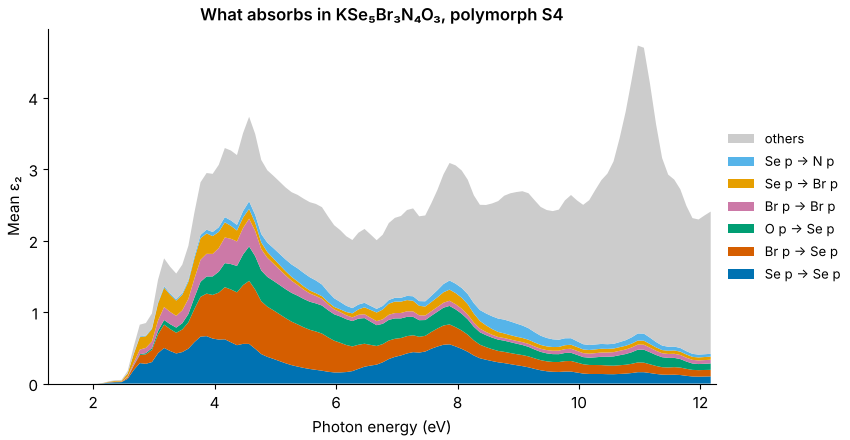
The mean ε₂, moved up by 0.72 eV to HSE06's gap, smoothed by 0.1 eV and split by the shells on which its transitions start and end. The shares are those at the coarser mesh's points, by the states' weights in the atoms' spheres.

#### Energy loss and films

A fast electron loses energy in proportion to −Im(1/ε), which peaks at a plasmon, where ε₁ passes through zero. A peak at which ε₁ stays far from zero comes from transitions between bands, and the main plasmon can lie above the range shown. Local fields, which are left out, move such peaks, and transitions above 30 eV count here only by their static part. The curve is highest near the end of its range, and isn't reliable there, since local fields can damp such a rise strongly and the calculated bands are running out.

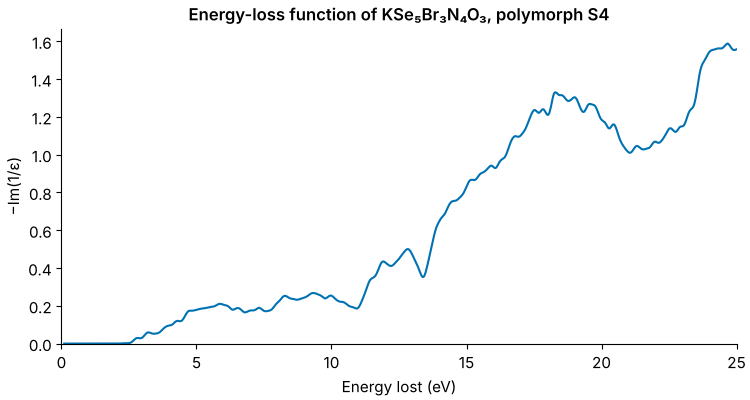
The loss function of the mean permittivity, as fast electrons would see it at small angles, moved up by 0.72 eV to HSE06's gap, smoothed by 0.1 eV.

| Peak (eV) | −Im(1/ε) | ε₁ there | ε₂ there |
| --- | --- | --- | --- |
| 18.30 | 1.33 | 0.24 | 0.69 |

A free-standing film of thickness d passes the share |(1 − r²) e^(iδ) / (1 − r² e^(2iδ))|² of the light, with r = (√ε − 1)/(√ε + 1) and δ = 2π √ε d/λ. The table gives it in %, for the mean permittivity.

| Wavelength (nm) | 50 nm | 200 nm | 1000 nm |
| --- | --- | --- | --- |
| 193 | 10.8 | 0.0 | 0.0 |
| 248 | 10.2 | 0.0 | 0.0 |
| 355 | 30.8 | 3.0 | 0.0 |
| 405 | 31.9 | 4.8 | 0.0 |
| 486 | 54.6 | 88.4 | 59.7 |
| 589 | 64.1 | 60.2 | 79.2 |
| 656 | 68.7 | 73.2 | 65.5 |
| 1064 | 84.7 | 78.4 | 81.7 |
| 1550 | 92.1 | 64.2 | 65.4 |
| 2500 | 96.8 | 72.1 | 66.3 |

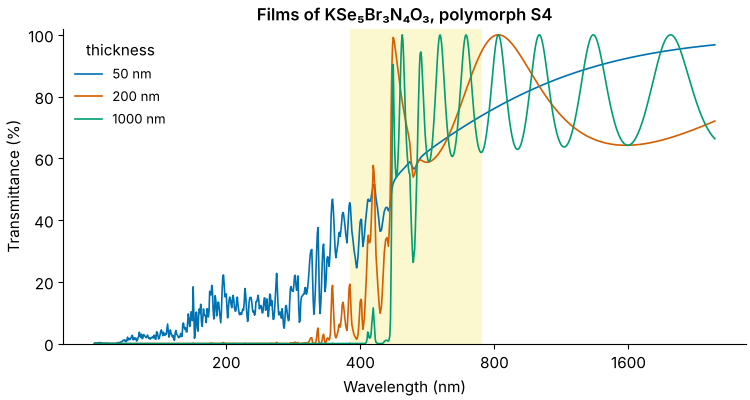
The transmittance of free-standing films of fine grains, with their interference fringes, moved up by 0.72 eV to HSE06's gap. Yellow marks the visible range.

#### Refractive index

Under the gap the principal indices are the roots of the tensor's eigenvalues, and the birefringence is the greatest less the least. The lattice's part, which lowers the index in the infrared, is left out.

| Wavelength (nm) | Least | Middle | Greatest | Mean | Birefringence |
| --- | --- | --- | --- | --- | --- |
| 589 | 1.993 | 2.073 | 2.295 | 2.120 | 0.303 |
| 656 | 1.965 | 2.041 | 2.242 | 2.083 | 0.277 |
| 1064 | 1.913 | 1.978 | 2.143 | 2.011 | 0.231 |
| 1550 | 1.899 | 1.961 | 2.118 | 1.993 | 0.219 |
| 2500 | 1.892 | 1.953 | 2.106 | 1.983 | 0.214 |
| 5000 | 1.889 | 1.949 | 2.100 | 1.979 | 0.211 |

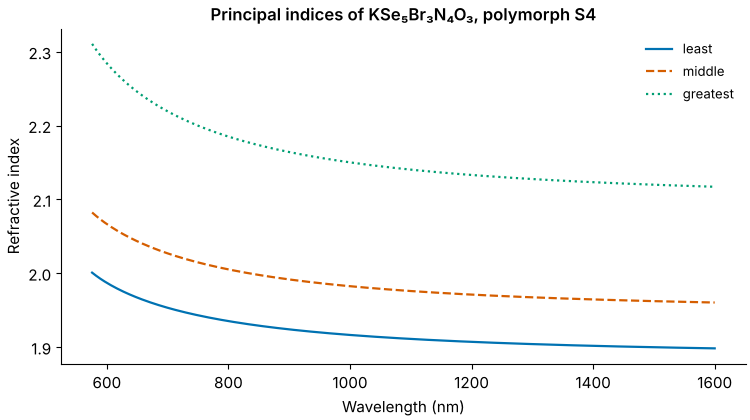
The three principal refractive indices where the crystal doesn't absorb by direct transitions, moved up by 0.72 eV to HSE06's gap. The lattice's part is left out.

Up to 1.69 eV the mean permittivity fits Sellmeier's form n² = 2.5662 + 1.3526 λ²/(λ² − 0.10360), with λ in µm, and misses by 1.2e-04 as a root mean square. From it come the group index, n − λ dn/dλ, and the dispersion of the group velocity, λ³/(2πc²) d²n/dλ². The lattice's part, which turns the dispersion negative in the infrared, is left out.

| Wavelength (nm) | Index | Group index | Dispersion (fs²/mm) |
| --- | --- | --- | --- |
| 1064 | 2.014 | 2.088 | 472 |
| 1550 | 1.995 | 2.027 | 277 |
| 2500 | 1.985 | 1.997 | 158 |

#### Excitons

The gap is indirect, so this is the exciton between the two band edges, and not the one that light makes directly. The band structure's run gave the edges' curvatures along x, y and z, as inverse masses in units of the free electron's: 0.378, 0.021, 0.010 for holes and 0.241, 0.420, 0.451 for electrons. Their means are 0.136 and 0.371, so the reduced mass is μ = 1/(0.136 + 0.371) = 1.972. With the electronic permittivity ε = 3.92, the hydrogen model binds an exciton by 13.606 eV × μ/ε² = 1748 meV, at a radius of 0.529 Å × ε/μ = 1.1 Å. That radius is under 8 Å, the least at which the model is trusted here, so the number only says that the exciton is tightly bound.

#### As a solar absorber

A film of thickness d with a mirror behind it absorbs the share 1 − exp(−2αd) of each energy in the standard spectrum AM1.5G (ASTM G173, 1000 W/m²), which gives its short-circuit current J. Its dark current is taken as the emission of a perfect absorber with its gap of 2.2498 eV, without spin–orbit coupling, at 300 K: J₀ = 2πq (kT)³ (x² + 2x + 2) exp(−x)/(h³c²) = 3.40e-32 mA/cm², with q the electron's charge and x the gap over kT. So a weak edge lowers the current, and isn't allowed to raise the open-circuit voltage, V = kT ln(J/J₀ + 1)/q. The efficiency is the greatest power on the diode's curve, J × V × the fill factor, over the sunlight's. All the sunlight above the gap would give 9.8 mA/cm² and 17.5%, which is Shockley and Queisser's limit. Defects, reflection and transport are left out.

| Thickness (nm) | J (mA/cm²) | Share of the light above the gap (%) | V (V) | Fill factor | Efficiency (%) |
| --- | --- | --- | --- | --- | --- |
| 50 | 2.38 | 24 | 1.896 | 0.929 | 4.2 |
| 100 | 3.43 | 35 | 1.905 | 0.929 | 6.1 |
| 200 | 4.36 | 45 | 1.911 | 0.929 | 7.7 |
| 500 | 5.25 | 54 | 1.916 | 0.929 | 9.3 |
| 1000 | 5.76 | 59 | 1.918 | 0.929 | 10.3 |
| 2000 | 6.19 | 63 | 1.920 | 0.929 | 11.0 |
| 5000 | 6.63 | 68 | 1.922 | 0.929 | 11.8 |

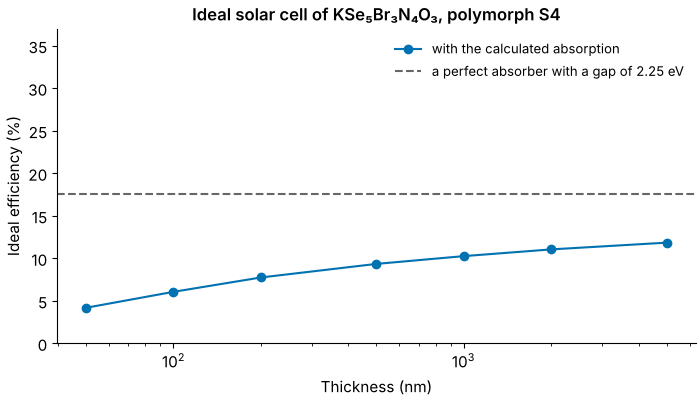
An ideal solar cell's efficiency against the film's thickness, with two passes of the light and a perfect absorber's dark current.

#### Error bars

Each value was found again from the coarser mesh's spectrum, and with the gap raised by its own error bar. Its error bar is the root of the sum of the two changes' squares. That covers the sampling of the Brillouin zone alone. The last column has each value with r²SCAN+rVV10's own gap, and so shows how much it hangs on the functional. Neither covers excitons, local fields or the lattice's motion.

|  | Finer mesh | Coarser mesh | Gap raised by its error bar | ± | With no shift |
| --- | --- | --- | --- | --- | --- |
| Mean electronic permittivity after the shift | 3.919 | 3.922 | 3.916 | 0.004 | 4.308 |
| Least principal permittivity | 3.563 | 3.567 | 3.561 | 0.005 | 3.863 |
| Greatest principal permittivity | 4.401 | 4.405 | 4.398 | 0.005 | 4.910 |
| Mean index at 589 nm | 2.1204 | 2.1203 | 2.1190 | 0.0015 | – |
| Birefringence at 589 nm without local fields | 0.3026 | 0.3011 | 0.3018 | 0.0018 | – |
| Energy at which absorption first reaches 1 per µm (eV) | 2.357 | 2.661 | 2.358 | 0.304 | 1.928 |
| Absorption 0.5 eV above the least direct gap (1/µm) | 5.86 | 3.81 | 5.83 | 2.05 | 4.23 |
| Absorption 1 eV above the least direct gap (1/µm) | 9.41 | 10.24 | 9.29 | 0.84 | 7.13 |
| Ideal solar efficiency of a 500 nm film (%) | 9.34 | 8.56 | 9.27 | 0.79 | 19.09 |
| Ideal solar efficiency of a 2 µm film (%) | 11.05 | 10.38 | 10.97 | 0.67 | 21.64 |
| Solar limit of a perfect absorber with the same gap (%) | 17.54 | 17.54 | 17.42 | 0.12 | 31.72 |
| Reflectance at 589 nm (%) | 12.88 | 12.88 | 12.86 | 0.02 | 15.28 |

The error bar of HSE06's gaps is the 0.0055 eV between its two meshes, and covers the mesh alone.

#### Limits

The shift rests on HSE06. Another hybrid can give another gap, which the error bars don't cover.

The exciton's radius is too small for the hydrogen model, so its binding is only a rough size.

Local fields differ between the axes, so they can change the birefringence by far more than its error bar here. A self-consistent response to a field includes them, and this spectrum doesn't.



Further known sources of error: the limited number of empty bands.

## Carrier masses of KSe5Br3N4O3 (S4)

The bands are VASP's, in r²SCAN, with a Hubbard U where the polymorph has one.

The values are those of state S4, which stands for the polymorph.

### The bands

The cell, in Å, is the one relaxed in r²SCAN+rVV10, with 32 atoms. Tensors below are in its Cartesian frame, directions in square brackets are the nearest short multiples of its vectors, within 8°, and k-points are fractions of its reciprocal vectors.

```
    7.8848     0.0342     0.0402
    1.0892     9.5457    -0.0370
    0.1506     1.3080    10.7313
```

The density was found in r²SCAN without spin–orbit coupling, in VASP, with plane waves to 500 eV on a 4×3×3 mesh. rVV10, which serves the forces, is left out.

VASP printed these iterations, with the energy, its change and the residuals:

```
       N       E                     dE             d eps       ncg     rms          rms(c)
DAV:   1    -0.363393414080E+03   -0.36339E+03   -0.42084E+00  5852   0.121E+01    0.170E+00
DAV:   2    -0.363348008390E+03    0.45406E-01   -0.41733E-01  7364   0.414E+00    0.971E-01
DAV:   3    -0.363347352685E+03    0.65571E-03   -0.89386E-02  6540   0.112E+00    0.664E-01
DAV:   4    -0.363345646994E+03    0.17057E-02   -0.21171E-02  8420   0.114E+00    0.311E-01
DAV:   5    -0.363343246239E+03    0.24008E-02   -0.76893E-03  6788   0.565E-01    0.127E-01
DAV:   6    -0.363343263939E+03   -0.17700E-04   -0.36731E-03  8012   0.253E-01    0.751E-02
DAV:   7    -0.363343058371E+03    0.20557E-03   -0.51326E-04  6892   0.170E-01    0.382E-02
DAV:   8    -0.363342954217E+03    0.10415E-03   -0.27115E-04  5676   0.726E-02    0.284E-02
DAV:   9    -0.363342925791E+03    0.28425E-04   -0.87009E-05  3820   0.612E-02    0.115E-02
DAV:  10    -0.363342935746E+03   -0.99544E-05   -0.81466E-05  3148   0.512E-02    0.639E-03
DAV:  11    -0.363342939511E+03   -0.37650E-05   -0.33552E-05  2812   0.399E-02
   1 F= -.36334294E+03 E0= -.36334294E+03  d E =-.827395E-14
```

Transport needs the bands' slopes within a few kT of each edge, which a uniform mesh smooths over where a valley is narrow. So the levels were found on a 6×6×4 mesh. No band bends sharply enough near an edge to need a finer spacing there. The mesh has 76 distinct k-points. 8 valence and 6 conduction bands come within 1.2 eV of the edges, and BoltzTraP2 fitted each by a Fourier series that reaches 105 Å in real space. The density, the levels and the fit took 2458 s on 16 CPUs (AMD EPYC).

These are the levels in eV that VASP returned at those k-points, beginning with the nearest to either edge. V1 is the highest valence level and C1 the lowest conduction level.

| k | V3 | V2 | V1 | C1 | C2 | C3 |
| --- | --- | --- | --- | --- | --- | --- |
| (0.5, 0, 0.5) | −0.3149 | −0.1399 | 0.3156 | 1.8583 | 2.2700 | 2.3795 |
| (0.5, 0.5, 0.5) | −0.2932 | −0.1457 | 0.3191 | 1.9563 | 2.2604 | 2.3560 |
| (0.5, 0.333, 0.5) | −0.2980 | −0.1445 | 0.3183 | 1.9265 | 2.2656 | 2.3680 |
| (0.5, 0.5, 0.25) | −0.2996 | −0.1502 | 0.3181 | 1.9477 | 2.2435 | 2.3476 |
| (0.5, 0.333, 0.25) | −0.3049 | −0.1430 | 0.3180 | 1.9487 | 2.2581 | 2.3642 |
| (0.5, 0.333, −0.25) | −0.3077 | −0.1487 | 0.3170 | 1.9122 | 2.2541 | 2.3476 |
| (0.5, 0.167, 0.25) | −0.3185 | −0.1340 | 0.3168 | 1.9154 | 2.2694 | 2.4007 |
| (0.5, 0.5, 0) | −0.3014 | −0.1551 | 0.3167 | 1.9402 | 2.2281 | 2.3415 |
| (0.5, 0.167, 0.5) | −0.3090 | −0.1416 | 0.3165 | 1.8784 | 2.2697 | 2.3798 |
| (0.5, 0.333, 0) | −0.3088 | −0.1475 | 0.3164 | 1.9350 | 2.2452 | 2.3447 |
| (0.5, 0.167, −0.25) | −0.3220 | −0.1398 | 0.3157 | 1.8858 | 2.2685 | 2.3606 |
| (0.5, 0, 0.25) | −0.3275 | −0.1323 | 0.3156 | 1.8877 | 2.2710 | 2.3926 |
| (0.5, 0.167, 0) | −0.3229 | −0.1328 | 0.3156 | 1.9234 | 2.2678 | 2.3758 |
| (0.5, 0, 0) | −0.3298 | −0.1256 | 0.3152 | 1.9169 | 2.2724 | 2.4095 |
| (0.333, 0, 0.5) | −0.2891 | −0.1598 | 0.2953 | 1.8729 | 2.2864 | 2.3772 |
| (0.333, 0.167, 0.25) | −0.3080 | −0.1548 | 0.3025 | 1.9352 | 2.2662 | 2.4083 |
| (0.333, 0.333, 0.25) | −0.3030 | −0.1584 | 0.3025 | 1.9595 | 2.2499 | 2.3894 |
| (0.333, 0, 0.25) | −0.3022 | −0.1610 | 0.3023 | 1.8994 | 2.2787 | 2.3968 |
| (0.333, 0.5, 0.25) | −0.2916 | −0.1679 | 0.3020 | 1.9379 | 2.2574 | 2.3749 |
| (0.333, −0.167, 0.25) | −0.2891 | −0.1723 | 0.3020 | 1.8769 | 2.2864 | 2.3835 |
| (0.333, −0.333, 0.25) | −0.2833 | −0.1757 | 0.3018 | 1.8920 | 2.2814 | 2.3761 |
| (0.333, 0, 0) | −0.3105 | −0.1542 | 0.3004 | 1.9323 | 2.2766 | 2.4107 |
| (0.333, −0.167, 0) | −0.2971 | −0.1649 | 0.3003 | 1.9239 | 2.2869 | 2.3865 |
| (0.333, 0.167, 0) | −0.3170 | −0.1524 | 0.2997 | 1.9420 | 2.2537 | 2.3979 |
| (0.333, −0.167, 0.5) | −0.2774 | −0.1657 | 0.2965 | 1.8778 | 2.2930 | 2.3862 |
| (0.333, −0.333, 0) | −0.2910 | −0.1728 | 0.2994 | 1.9181 | 2.2797 | 2.3679 |
| (0.333, 0.333, 0) | −0.3115 | −0.1602 | 0.2988 | 1.9459 | 2.2333 | 2.3766 |
| (0.333, 0.5, 0) | −0.2990 | −0.1698 | 0.2986 | 1.9295 | 2.2502 | 2.3676 |
| (0.333, 0.5, 0.5) | −0.2790 | −0.1592 | 0.2974 | 1.9579 | 2.2707 | 2.3717 |
| (0.333, −0.333, 0.5) | −0.2728 | −0.1651 | 0.2974 | 1.9205 | 2.2886 | 2.3789 |
| (0.333, 0.333, 0.5) | −0.2880 | −0.1550 | 0.2964 | 1.9454 | 2.2664 | 2.3751 |
| (0.167, −0.167, 0.25) | −0.2999 | −0.1716 | 0.2705 | 1.8817 | 2.3019 | 2.4099 |
| (0.333, −0.333, −0.25) | −0.2810 | −0.1621 | 0.2955 | 1.9467 | 2.2875 | 2.3701 |
| (0.333, −0.167, −0.25) | −0.2868 | −0.1583 | 0.2954 | 1.9243 | 2.2944 | 2.3914 |
| (0.333, 0.167, 0.5) | −0.2933 | −0.1550 | 0.2953 | 1.9042 | 2.2760 | 2.3739 |
| (0.333, 0.5, −0.25) | −0.2871 | −0.1603 | 0.2945 | 1.9482 | 2.2622 | 2.3641 |
| (0.167, −0.333, 0.25) | −0.3085 | −0.1680 | 0.2697 | 1.8830 | 2.2925 | 2.4250 |
| (0.333, 0, −0.25) | −0.2993 | −0.1526 | 0.2942 | 1.9050 | 2.2843 | 2.3889 |
| (0.333, 0.333, −0.25) | −0.2979 | −0.1558 | 0.2933 | 1.9314 | 2.2487 | 2.3650 |
| (0.333, 0.167, −0.25) | −0.3044 | −0.1518 | 0.2931 | 1.9102 | 2.2632 | 2.3703 |
| (0, 0.5, 0) | −0.3644 | −0.1672 | 0.2582 | 1.8871 | 2.2776 | 2.4487 |
| (0.167, 0, 0.5) | −0.2945 | −0.1501 | 0.2593 | 1.8884 | 2.3157 | 2.3891 |
| (0.167, −0.167, 0.5) | −0.2933 | −0.1500 | 0.2603 | 1.8898 | 2.3214 | 2.4015 |
| (0, 0.333, −0.25) | −0.3505 | −0.1482 | 0.2519 | 1.8899 | 2.2936 | 2.4427 |
| (0, 0, 0.5) | −0.3334 | −0.1234 | 0.2424 | 1.8915 | 2.3247 | 2.4067 |
| (0, 0.167, −0.25) | −0.3437 | −0.1452 | 0.2521 | 1.8931 | 2.2991 | 2.4254 |
| (0, 0.333, 0) | −0.3610 | −0.1661 | 0.2596 | 1.9008 | 2.2806 | 2.4377 |
| (0.167, 0, 0) | −0.3122 | −0.1754 | 0.2752 | 1.9483 | 2.2906 | 2.4060 |
| (0.167, −0.333, 0) | −0.3183 | −0.1758 | 0.2711 | 1.9025 | 2.2916 | 2.4160 |
| (0.167, 0.5, 0) | −0.3264 | −0.1738 | 0.2697 | 1.9027 | 2.2714 | 2.4275 |
| (0, 0.167, 0.5) | −0.3366 | −0.1257 | 0.2438 | 1.9029 | 2.3249 | 2.4096 |
| (0.167, 0.167, 0) | −0.3214 | −0.1723 | 0.2740 | 1.9446 | 2.2675 | 2.4202 |
| (0.167, −0.167, 0) | −0.3108 | −0.1772 | 0.2738 | 1.9281 | 2.2984 | 2.4030 |
| (0.167, 0.167, 0.25) | −0.3104 | −0.1665 | 0.2728 | 1.9484 | 2.2899 | 2.4026 |
| (0.167, 0, 0.25) | −0.3010 | −0.1709 | 0.2721 | 1.9163 | 2.3011 | 2.3960 |
| (0.167, 0.333, 0.25) | −0.3181 | −0.1640 | 0.2721 | 1.9514 | 2.2726 | 2.4178 |
| (0.167, 0.333, 0) | −0.3281 | −0.1721 | 0.2712 | 1.9249 | 2.2554 | 2.4285 |
| (0.167, 0.5, 0.25) | −0.3172 | −0.1649 | 0.2705 | 1.9201 | 2.2748 | 2.4273 |
| (0.167, 0.167, −0.25) | −0.3103 | −0.1563 | 0.2619 | 1.9105 | 2.2809 | 2.4084 |
| (0, 0.5, 0.25) | −0.3535 | −0.1505 | 0.2537 | 1.9112 | 2.2984 | 2.4376 |
| (0.167, −0.167, −0.25) | −0.3019 | −0.1577 | 0.2649 | 1.9359 | 2.3227 | 2.3909 |
| (0.167, −0.333, −0.25) | −0.3067 | −0.1580 | 0.2643 | 1.9398 | 2.3200 | 2.3905 |
| (0.167, 0, −0.25) | −0.3035 | −0.1568 | 0.2637 | 1.9187 | 2.3052 | 2.4000 |
| (0, 0, 0) | −0.3493 | −0.1638 | 0.2636 | 1.9500 | 2.2990 | 2.4019 |
| (0.167, 0.167, 0.5) | −0.3006 | −0.1496 | 0.2597 | 1.9146 | 2.3058 | 2.3860 |
| (0.167, 0.5, −0.25) | −0.3120 | −0.1582 | 0.2625 | 1.9275 | 2.2991 | 2.4054 |
| (0, 0.167, 0) | −0.3535 | −0.1644 | 0.2623 | 1.9321 | 2.2902 | 2.4158 |
| (0.167, 0.5, 0.5) | −0.3040 | −0.1497 | 0.2622 | 1.9465 | 2.3084 | 2.3967 |
| (0.167, 0.333, −0.25) | −0.3140 | −0.1574 | 0.2612 | 1.9154 | 2.2774 | 2.4145 |
| (0.167, −0.333, 0.5) | −0.2986 | −0.1495 | 0.2617 | 1.9205 | 2.3164 | 2.4031 |
| (0.167, 0.333, 0.5) | −0.3047 | −0.1497 | 0.2611 | 1.9415 | 2.3044 | 2.3916 |
| (0, 0, 0.25) | −0.3403 | −0.1447 | 0.2539 | 1.9199 | 2.3120 | 2.4042 |
| (0, 0.167, 0.25) | −0.3442 | −0.1466 | 0.2557 | 1.9421 | 2.3198 | 2.3955 |
| (0, 0.333, 0.25) | −0.3506 | −0.1495 | 0.2556 | 1.9365 | 2.3104 | 2.4128 |
| (0, 0.333, 0.5) | −0.3422 | −0.1307 | 0.2465 | 1.9255 | 2.3302 | 2.4089 |
| (0, 0.5, 0.5) | −0.3446 | −0.1333 | 0.2478 | 1.9366 | 2.3365 | 2.4042 |

BoltzTraP2 returned 0.3191 eV for the valence band's top and 1.8584 eV for the conduction band's bottom. Their difference is a gap of 1.539 eV, against 1.532 eV in the run that relaxed the cell, which had rVV10 and other settings. A semilocal gap is too narrow, and a hybrid functional widens it by mixing in exact exchange. In separate runs in our DFT code, the dielectric-dependent hybrid of r²SCAN made this state's gap 1.722 eV wider than r²SCAN did, so for transport the two sides were moved that much further apart. That matters only for carriers that heat excites across it, and leaves the masses as they are.

A series can swing between its points, so 40 further k-points beside the edges were calculated and kept out of the fit:

| k | V1 calculated | V1 fitted | C1 calculated | C1 fitted |
| --- | --- | --- | --- | --- |
| (0.322, −0.007, −0.493) | 0.2927 | 0.2926 | 1.8739 | 1.8739 |
| (0.325, 0.019, 0.461) | 0.2946 | 0.2945 | 1.8768 | 1.8768 |
| (0.365, −0.047, 0.476) | 0.3025 | 0.3024 | 1.8654 | 1.8655 |
| (0.392, 0.038, 0.398) | 0.3085 | 0.3084 | 1.8757 | 1.8758 |
| (0.322, −0.174, 0.257) | 0.2998 | 0.2998 | 1.8757 | 1.8758 |
| (0.325, −0.148, 0.211) | 0.3009 | 0.3010 | 1.8848 | 1.8848 |
| (0.365, −0.214, 0.226) | 0.3072 | 0.3072 | 1.8808 | 1.8807 |
| (0.392, −0.129, 0.148) | 0.3104 | 0.3104 | 1.8977 | 1.8973 |
| (0.322, −0.174, −0.493) | 0.2938 | 0.2939 | 1.8809 | 1.8809 |
| (0.325, −0.148, 0.461) | 0.2954 | 0.2954 | 1.8711 | 1.8711 |
| (0.365, −0.214, 0.476) | 0.3037 | 0.3037 | 1.8823 | 1.8824 |
| (0.392, −0.129, 0.398) | 0.3089 | 0.3089 | 1.8641 | 1.8642 |
| (0.488, −0.007, −0.493) | 0.3154 | 0.3155 | 1.8585 | 1.8585 |
| (0.491, 0.019, 0.461) | 0.3156 | 0.3156 | 1.8601 | 1.8600 |
| (−0.468, −0.047, 0.476) | 0.3146 | 0.3146 | 1.8615 | 1.8615 |
| (−0.441, 0.038, 0.398) | 0.3120 | 0.3120 | 1.8692 | 1.8693 |
| (0.488, 0.159, 0.257) | 0.3170 | 0.3169 | 1.9133 | 1.9133 |
| (0.491, 0.185, 0.211) | 0.3170 | 0.3170 | 1.9246 | 1.9246 |
| (−0.468, 0.12, 0.226) | 0.3148 | 0.3148 | 1.9095 | 1.9094 |
| (−0.441, 0.205, 0.148) | 0.3131 | 0.3131 | 1.9312 | 1.9309 |
| (0.488, 0.159, −0.493) | 0.3162 | 0.3162 | 1.8773 | 1.8774 |
| (0.491, 0.185, 0.461) | 0.3168 | 0.3168 | 1.8883 | 1.8884 |
| (−0.468, 0.12, 0.476) | 0.3153 | 0.3153 | 1.8693 | 1.8693 |
| (−0.441, 0.205, 0.398) | 0.3136 | 0.3136 | 1.8997 | 1.9000 |
| (0.488, 0.326, 0.257) | 0.3182 | 0.3182 | 1.9481 | 1.9481 |
| (0.491, 0.352, 0.211) | 0.3180 | 0.3180 | 1.9514 | 1.9512 |
| (−0.468, 0.286, 0.226) | 0.3161 | 0.3161 | 1.9412 | 1.9411 |
| (−0.441, 0.371, 0.148) | 0.3136 | 0.3136 | 1.9466 | 1.9463 |
| (0.488, 0.326, −0.493) | 0.3180 | 0.3180 | 1.9247 | 1.9248 |
| (0.491, 0.352, 0.461) | 0.3185 | 0.3185 | 1.9369 | 1.9369 |
| (−0.468, 0.286, 0.476) | 0.3170 | 0.3170 | 1.9124 | 1.9126 |
| (−0.441, 0.371, 0.398) | 0.3149 | 0.3149 | 1.9447 | 1.9446 |
| (0.488, 0.493, 0.257) | 0.3183 | 0.3184 | 1.9486 | 1.9486 |
| (0.491, −0.481, 0.211) | 0.3179 | 0.3179 | 1.9423 | 1.9425 |
| (−0.468, 0.453, 0.226) | 0.3164 | 0.3164 | 1.9519 | 1.9517 |
| (−0.441, −0.462, 0.148) | 0.3132 | 0.3132 | 1.9411 | 1.9411 |
| (0.488, 0.493, −0.493) | 0.3190 | 0.3189 | 1.9563 | 1.9563 |
| (0.491, −0.481, 0.461) | 0.3191 | 0.3190 | 1.9547 | 1.9547 |
| (−0.468, 0.453, 0.476) | 0.3181 | 0.3180 | 1.9538 | 1.9537 |
| (−0.441, −0.462, 0.398) | 0.3147 | 0.3147 | 1.9529 | 1.9528 |

Over all the bands, weighted by how near each level is to its edge, the root mean square miss is 0.1 meV. The series doesn't overshoot the calculated edges.

### Valleys and band edges

A valley is a minimum of a band's distance from the gap. Minima with a barrier of under 15 meV between them count as one valley, which is placed at a point of symmetry if it holds one, and its depth is that of its lowest point. These lie within 0.3 eV of their edge. Copies are those that symmetry makes, less any that are joined in that way, and more copies or bands hold more carriers at the same energy.

| Carriers | k | Depth (eV) | Copies | Bands |
| --- | --- | --- | --- | --- |
| holes | (0.5, 0.5, 0.5) | 0.000 | 1 | 1 |
| electrons | (0.5, 0, 0.5) | 0.000 | 1 | 1 |

The highest valence band is 0.08 eV wide among the calculated points, and the lowest conduction band 0.10 eV.

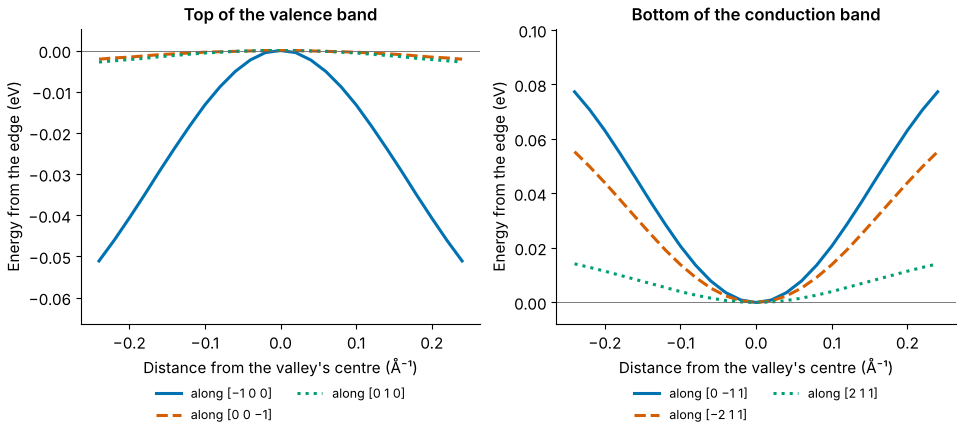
The interpolated bands of KSe5Br3N4O3 (S4) near each edge, in r²SCAN, along the three principal axes of that side's conductivity. Thick lines are the band at the edge, and thin ones any of the next three that come into view. The two panels have their own scales.

The band at the holes' edge, in eV from that edge, through k = (0.5, 0.5, 0.5):

| Distance (Å⁻¹) | Along [−1 0 0] | Along [0 0 −1] | Along [0 1 0] |
| --- | --- | --- | --- |
| −0.24 | −0.0511 | −0.0021 | −0.0028 |
| −0.22 | −0.0461 | −0.0018 | −0.0025 |
| −0.20 | −0.0407 | −0.0016 | −0.0022 |
| −0.18 | −0.0351 | −0.0013 | −0.0019 |
| −0.16 | −0.0293 | −0.0010 | −0.0015 |
| −0.14 | −0.0237 | −0.0008 | −0.0012 |
| −0.12 | −0.0183 | −0.0006 | −0.0009 |
| −0.10 | −0.0132 | −0.0004 | −0.0006 |
| −0.08 | −0.0088 | −0.0003 | −0.0004 |
| −0.06 | −0.0051 | −0.0002 | −0.0002 |
| −0.04 | −0.0023 | −0.0001 | −0.0001 |
| −0.02 | −0.0005 | 0.0000 | 0.0000 |
| 0.00 | 0.0000 | 0.0000 | 0.0000 |
| 0.02 | −0.0005 | 0.0000 | 0.0000 |
| 0.04 | −0.0023 | −0.0001 | −0.0001 |
| 0.06 | −0.0051 | −0.0002 | −0.0002 |
| 0.08 | −0.0088 | −0.0003 | −0.0004 |
| 0.10 | −0.0132 | −0.0004 | −0.0006 |
| 0.12 | −0.0183 | −0.0006 | −0.0009 |
| 0.14 | −0.0237 | −0.0008 | −0.0012 |
| 0.16 | −0.0293 | −0.0010 | −0.0015 |
| 0.18 | −0.0351 | −0.0013 | −0.0019 |
| 0.20 | −0.0407 | −0.0016 | −0.0022 |
| 0.22 | −0.0461 | −0.0018 | −0.0025 |
| 0.24 | −0.0511 | −0.0021 | −0.0028 |

Its rise is its mean move away from the gap at ±0.04 Å⁻¹, and a parabola has m/mₑ = 3.81 eV Å² × k² over that rise. These masses are the fitted series' at this one point, and the next section's average over all the warm carriers.

| Along | Rise (meV) | Mass (mₑ) |
| --- | --- | --- |
| [−1 0 0] | 2.30 | 2.7 |
| [0 0 −1] | 0.10 | flat |
| [0 1 0] | 0.10 | flat |

The band at the electrons' edge, in eV from that edge, through k = (0.5, 0, 0.5):

| Distance (Å⁻¹) | Along [0 −1 1] | Along [−2 1 1] | Along [2 1 1] |
| --- | --- | --- | --- |
| −0.24 | 0.0773 | 0.0553 | 0.0141 |
| −0.22 | 0.0707 | 0.0498 | 0.0128 |
| −0.20 | 0.0631 | 0.0439 | 0.0114 |
| −0.18 | 0.0547 | 0.0377 | 0.0099 |
| −0.16 | 0.0460 | 0.0314 | 0.0084 |
| −0.14 | 0.0371 | 0.0252 | 0.0069 |
| −0.12 | 0.0286 | 0.0192 | 0.0054 |
| −0.10 | 0.0206 | 0.0138 | 0.0039 |
| −0.08 | 0.0136 | 0.0091 | 0.0026 |
| −0.06 | 0.0078 | 0.0052 | 0.0015 |
| −0.04 | 0.0035 | 0.0023 | 0.0006 |
| −0.02 | 0.0008 | 0.0005 | 0.0001 |
| 0.00 | −0.0001 | −0.0001 | −0.0001 |
| 0.02 | 0.0008 | 0.0005 | 0.0001 |
| 0.04 | 0.0035 | 0.0023 | 0.0006 |
| 0.06 | 0.0078 | 0.0052 | 0.0015 |
| 0.08 | 0.0136 | 0.0091 | 0.0026 |
| 0.10 | 0.0206 | 0.0138 | 0.0039 |
| 0.12 | 0.0286 | 0.0192 | 0.0054 |
| 0.14 | 0.0371 | 0.0252 | 0.0069 |
| 0.16 | 0.0460 | 0.0314 | 0.0084 |
| 0.18 | 0.0547 | 0.0377 | 0.0099 |
| 0.20 | 0.0631 | 0.0439 | 0.0114 |
| 0.22 | 0.0707 | 0.0498 | 0.0128 |
| 0.24 | 0.0773 | 0.0553 | 0.0141 |

Its rises and masses are found in the same way.

| Along | Rise (meV) | Mass (mₑ) |
| --- | --- | --- |
| [0 −1 1] | 3.60 | 1.7 |
| [−2 1 1] | 2.40 | 2.5 |
| [2 1 1] | 0.70 | 8.7 |

### Effective masses

The mass that counts for conduction averages over every valley and band that the carriers occupy. With one time τ between collisions, σ = ne²τ/m, so the calculated σ/τ and n give the tensor 1/m without any knowledge of τ.

For holes at 300 K, BoltzTraP2 returned these densities and conductivities, with σ/τ in 10¹⁶ S/(m s):

| Fermi level into the band (eV) | Holes per cm³ | xx | xy | xz | yy | yz | zz |
| --- | --- | --- | --- | --- | --- | --- | --- |
| −0.290 | 1.20×10¹⁶ | 0.0050 | 0.0000 | −0.0001 | 0.0000 | 0.0000 | 0.0002 |
| −0.270 | 2.60×10¹⁶ | 0.0108 | 0.0000 | −0.0001 | 0.0000 | 0.0000 | 0.0004 |
| −0.250 | 5.63×10¹⁶ | 0.0235 | 0.0001 | −0.0002 | 0.0001 | 0.0001 | 0.0008 |
| −0.230 | 1.22×10¹⁷ | 0.0509 | 0.0002 | −0.0005 | 0.0002 | 0.0001 | 0.0017 |
| −0.210 | 2.65×10¹⁷ | 0.1104 | 0.0004 | −0.0011 | 0.0003 | 0.0002 | 0.0038 |
| −0.190 | 5.73×10¹⁷ | 0.2392 | 0.0009 | −0.0025 | 0.0007 | 0.0005 | 0.0082 |
| −0.170 | 1.24×10¹⁸ | 0.5182 | 0.0019 | −0.0053 | 0.0015 | 0.0012 | 0.0177 |
| −0.150 | 2.69×10¹⁸ | 1.1217 | 0.0041 | −0.0115 | 0.0034 | 0.0025 | 0.0384 |
| −0.130 | 5.82×10¹⁸ | 2.4238 | 0.0087 | −0.0249 | 0.0072 | 0.0055 | 0.0830 |
| −0.110 | 1.26×10¹⁹ | 5.2178 | 0.0188 | −0.0536 | 0.0156 | 0.0119 | 0.1791 |
| −0.090 | 2.70×10¹⁹ | 11.1447 | 0.0400 | −0.1150 | 0.0333 | 0.0255 | 0.3845 |
| −0.070 | 5.73×10¹⁹ | 23.4115 | 0.0836 | −0.2437 | 0.0698 | 0.0542 | 0.8166 |

Between those rows, the 1.0×10¹⁷ holes per cm³ of a net doping of 10¹⁷ have this σ/τ, in the same unit:

```
    0.041736     0.000151    -0.000427
    0.000151     0.000125     0.000094
   -0.000427     0.000094     0.001426
```

Dividing by ne²/mₑ = 0.2818, also in that unit, gives 1/m in 1/mₑ:

```
    0.14811     0.00054    -0.00152
    0.00054     0.00044     0.00033
   -0.00152     0.00033     0.00506
```

Its principal masses are 6.8 along [1 0 0], over 30 along [0 0 1] and over 30 along [0 1 0]. The conductivity mass of grains side by side is their harmonic mean, 19.5 mₑ. The Fermi level lies 0.235 eV from the edge, inside the gap, where one parabolic band of free electrons would hold 2.81×10¹⁵ per cm³. The density-of-states mass is therefore (1.00×10¹⁷/2.81×10¹⁵)^(2/3) = 10.8 mₑ.

With four different tenths of the k-points left out of the fit, though never the two at the edges, the conductivity mass is 19.55, 19.56, 19.56 and 19.53. Its largest change, 0.032 mₑ, is taken as the error from the sampling.

For electrons at 300 K, BoltzTraP2 returned these densities and conductivities, with σ/τ in 10¹⁶ S/(m s):

| Fermi level into the band (eV) | Electrons per cm³ | xx | xy | xz | yy | yz | zz |
| --- | --- | --- | --- | --- | --- | --- | --- |
| −0.270 | 1.02×10¹⁶ | 0.0015 | −0.0008 | −0.0008 | 0.0055 | −0.0034 | 0.0057 |
| −0.250 | 2.22×10¹⁶ | 0.0032 | −0.0018 | −0.0017 | 0.0119 | −0.0074 | 0.0124 |
| −0.230 | 4.81×10¹⁶ | 0.0069 | −0.0039 | −0.0036 | 0.0257 | −0.0161 | 0.0269 |
| −0.210 | 1.04×10¹⁷ | 0.0149 | −0.0086 | −0.0078 | 0.0557 | −0.0348 | 0.0582 |
| −0.190 | 2.26×10¹⁷ | 0.0322 | −0.0185 | −0.0169 | 0.1207 | −0.0755 | 0.1262 |
| −0.170 | 4.90×10¹⁷ | 0.0698 | −0.0402 | −0.0366 | 0.2616 | −0.1636 | 0.2735 |
| −0.150 | 1.06×10¹⁸ | 0.1512 | −0.0870 | −0.0792 | 0.5665 | −0.3545 | 0.5924 |
| −0.130 | 2.30×10¹⁸ | 0.3271 | −0.1882 | −0.1714 | 1.2260 | −0.7672 | 1.2818 |
| −0.110 | 4.97×10¹⁸ | 0.7063 | −0.4062 | −0.3700 | 2.6480 | −1.6575 | 2.7683 |
| −0.090 | 1.07×10¹⁹ | 1.5181 | −0.8723 | −0.7951 | 5.6955 | −3.5674 | 5.9536 |
| −0.070 | 2.30×10¹⁹ | 3.2315 | −1.8533 | −1.6924 | 12.1429 | −7.6160 | 12.6893 |
| −0.050 | 4.88×10¹⁹ | 6.7435 | −3.8526 | −3.5304 | 25.4206 | −15.9873 | 26.5475 |

Between those rows, the 1.0×10¹⁷ electrons per cm³ of a net doping of 10¹⁷ have this σ/τ, in the same unit:

```
    0.014253    -0.008203    -0.007466
   -0.008203     0.053400    -0.033408
   -0.007466    -0.033408     0.055833
```

Dividing by ne²/mₑ = 0.2818, also in that unit, gives 1/m in 1/mₑ:

```
    0.05058    -0.02911    -0.02649
   -0.02911     0.18950    -0.11855
   -0.02649    -0.11855     0.19814
```

Its principal masses are 3.2 along [0 −1 1], 9.6 along [2 −1 −1] and over 30 along [2 1 1]. The conductivity mass of grains side by side is their harmonic mean, 6.85 mₑ. The Fermi level lies 0.211 eV from the edge, inside the gap, where one parabolic band of free electrons would hold 7.13×10¹⁵ per cm³. The density-of-states mass is therefore (1.00×10¹⁷/7.13×10¹⁵)^(2/3) = 5.81 mₑ.

With four different tenths of the k-points left out of the fit, though never the two at the edges, the conductivity mass is 6.911, 6.853, 6.862 and 6.879. Its largest change, 0.065 mₑ, is taken as the error from the sampling. BoltzTraP2's four fits and sums, for both carriers, took 11 s on 4 CPUs (AMD EPYC).

Hotter carriers reach further from the edge, where a band is no longer a parabola and other valleys begin:

| Carriers | T (K) | Lightest | Middle | Heaviest | Conductivity mass | Density-of-states mass |
| --- | --- | --- | --- | --- | --- | --- |
| holes | 300 | 6.75 | over 30 | over 30 | 19.5 | 10.8 |
| holes | 600 | 12.4 | over 30 | over 30 | over 30 | 7.18 |
| holes | 900 | 18.4 | over 30 | over 30 | over 30 | 5.40 |
| electrons | 300 | 3.20 | 9.61 | over 30 | 6.85 | 5.81 |
| electrons | 600 | 6.09 | 19.7 | over 30 | 13.3 | 5.19 |
| electrons | 900 | 9.21 | over 30 | over 30 | 20.1 | 4.37 |

### The undoped crystal

A band holds carriers as N = 2(m kT/2πħ²)^(3/2) levels at its edge would, with m the density-of-states mass above. Heat then excites nᵢ = √(N_c N_v) exp(−E_g/2kT) of each kind. The gap is 1.539 + 1.722 = 3.261 eV, with the correction from the dielectric-dependent hybrid of r²SCAN, and is kept at its value for atoms at rest. Hybrids differ in how much exact exchange they mix in, and so in the gap. In the calculation of this polymorph's optics, HSE06 widens it by 2.250 − 1.532 = 0.718 eV. That would multiply nᵢ at 300 K by exp((1.722 − 0.718) eV/2kT), which is about 2.7×10⁸, and shows how uncertain nᵢ is.

| T (K) | N_c (per cm³) | N_v (per cm³) | E_g/2kT | nᵢ (per cm³) | Fermi level above the valence top (eV) |
| --- | --- | --- | --- | --- | --- |
| 300 | 3.52×10²⁰ | 8.92×10²⁰ | 63.08 | 2.26×10⁻⁷ | 1.643 |
| 600 | 8.40×10²⁰ | 1.37×10²¹ | 31.54 | 2.15×10⁷ | 1.643 |
| 900 | 1.19×10²¹ | 1.64×10²¹ | 21.03 | 1.03×10¹² | 1.643 |

### Limits

A mass's error bar is its largest change when a tenth of the k-points is left out of the fit. That covers the sampling alone, and not the functional or the model. Spin–orbit coupling is left out of S4, though heavy elements make up much of a band edge in the run that relaxed the cell, so that side's mass is uncertain. No Boltzmann mobility is given for holes. The holes' conductivity mass is over 3 electron masses, so they would go only about an atomic spacing between collisions, and band transport doesn't describe them. No Boltzmann mobility is given for electrons. The electrons' conductivity mass is over 3 electron masses, so they would go only about an atomic spacing between collisions, and band transport doesn't describe them. Whether the crystal can be doped is a question for its defects.

## Thermoelectric transport in KSe5Br3N4O3 (S4)

The bands are VASP's, in r²SCAN, with a Hubbard U where the polymorph has one.

The values are those of state S4, which stands for the polymorph. The bands, and any rates of scattering, are those of the calculation of the carriers.

### From the bands alone

The Seebeck coefficient S is the mean entropy that a carrier takes with it, over its charge. It depends on how the time between collisions changes with energy, and not on its size, so with few carriers, all of one kind, the bands nearly settle it. Rigid bands are filled to each doping. Two simple models show how much it hangs on the scattering: one time for all carriers, and a rate in proportion to the density of states, as sound waves give. σ/τ is the conductivity for each second of that one time. A mean S is tr(σS)/tr σ, in which each direction counts by its conductivity, so off-diagonal terms can put it outside the three entries shown. The second model's rate can turn the sign of S, which is that model's doing and no prediction. Where heat excites about as many carriers as the doping gives, electrons and holes cancel in S, which then hangs on the gap and on the ratio of their times.

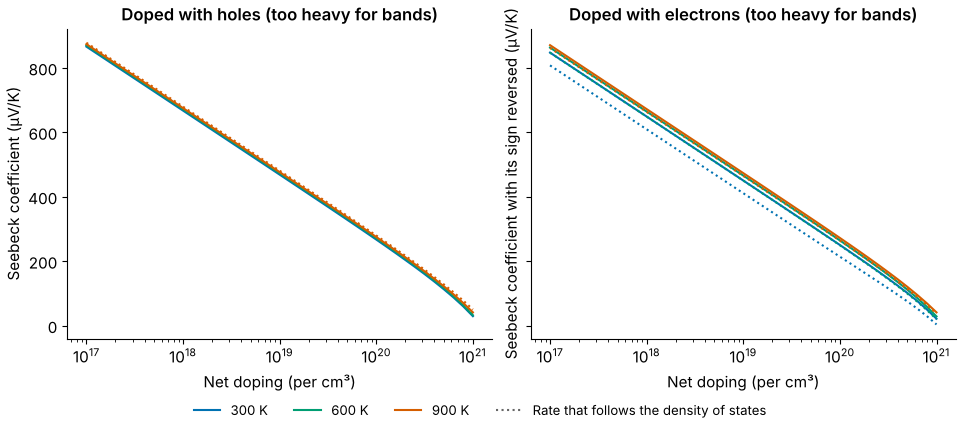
The Seebeck coefficient of KSe5Br3N4O3 (S4) from its bands alone, for grains side by side. Solid lines give every carrier the same time between collisions, and dotted ones a rate of scattering in proportion to the density of states. Where the carriers are too heavy for bands, the values are only formal.

With holes, which are too heavy for band transport, so that these are formal values, BoltzTraP2's sums give the following, with S in μV/K:

| T (K) | Net doping per cm³ | Fermi level into the band (eV) | S xx | S yy | S zz | Mean S | Mean S in the second model | σ/τ (S/(m s)) |
| --- | --- | --- | --- | --- | --- | --- | --- | --- |
| 300 | 10¹⁷ | −0.235 | +864 | +874 | +912 | +866 | +870 | 1.44×10¹⁴ |
| 300 | 3×10¹⁷ | −0.207 | +769 | +779 | +818 | +771 | +775 | 4.33×10¹⁴ |
| 300 | 10¹⁸ | −0.176 | +666 | +675 | +714 | +667 | +671 | 1.44×10¹⁵ |
| 300 | 3×10¹⁸ | −0.147 | +571 | +581 | +619 | +573 | +577 | 4.32×10¹⁵ |
| 300 | 10¹⁹ | −0.116 | +467 | +477 | +515 | +469 | +473 | 1.44×10¹⁶ |
| 300 | 3×10¹⁹ | −0.087 | +371 | +382 | +420 | +373 | +377 | 4.28×10¹⁶ |
| 300 | 10²⁰ | −0.055 | +265 | +278 | +314 | +267 | +271 | 1.39×10¹⁷ |
| 300 | 3×10²⁰ | −0.023 | +163 | +182 | +213 | +165 | +169 | 3.86×10¹⁷ |
| 300 | 10²¹ | +0.024 | +26 | +62 | +79 | +29 | +32 | 8.77×10¹⁷ |
| 600 | 10¹⁷ | −0.492 | +868 | +886 | +897 | +870 | +873 | 7.93×10¹³ |
| 600 | 3×10¹⁷ | −0.436 | +774 | +791 | +802 | +775 | +778 | 2.38×10¹⁴ |
| 600 | 10¹⁸ | −0.373 | +670 | +688 | +699 | +671 | +674 | 7.93×10¹⁴ |
| 600 | 3×10¹⁸ | −0.316 | +575 | +593 | +604 | +576 | +579 | 2.38×10¹⁵ |
| 600 | 10¹⁹ | −0.254 | +471 | +489 | +500 | +472 | +475 | 7.90×10¹⁵ |
| 600 | 3×10¹⁹ | −0.197 | +376 | +394 | +405 | +377 | +380 | 2.35×10¹⁶ |
| 600 | 10²⁰ | −0.133 | +269 | +288 | +298 | +271 | +274 | 7.62×10¹⁶ |
| 600 | 3×10²⁰ | −0.071 | +167 | +188 | +196 | +169 | +172 | 2.10×10¹⁷ |
| 600 | 10²¹ | +0.015 | +30 | +59 | +60 | +32 | +37 | 4.72×10¹⁷ |
| 900 | 10¹⁷ | −0.753 | +872 | +925 | +897 | +873 | +878 | 5.38×10¹³ |
| 900 | 3×10¹⁷ | −0.667 | +777 | +831 | +803 | +779 | +783 | 1.61×10¹⁴ |
| 900 | 10¹⁸ | −0.574 | +673 | +727 | +699 | +675 | +679 | 5.38×10¹⁴ |
| 900 | 3×10¹⁸ | −0.489 | +579 | +632 | +604 | +580 | +585 | 1.61×10¹⁵ |
| 900 | 10¹⁹ | −0.395 | +475 | +528 | +500 | +476 | +481 | 5.36×10¹⁵ |
| 900 | 3×10¹⁹ | −0.309 | +379 | +434 | +405 | +381 | +385 | 1.60×10¹⁶ |
| 900 | 10²⁰ | −0.213 | +273 | +330 | +299 | +275 | +280 | 5.17×10¹⁶ |
| 900 | 3×10²⁰ | −0.121 | +171 | +236 | +199 | +173 | +179 | 1.42×10¹⁷ |
| 900 | 10²¹ | +0.004 | +38 | +146 | +72 | +41 | +50 | 3.23×10¹⁷ |

With four different tenths of the k-points left out of the fit, the mean S at 300 K and 10¹⁹ holes per cm³ is +468.6, +468.6, +468.7 and +468.6.

With electrons, which are too heavy for band transport, so that these are formal values, BoltzTraP2's sums give the following, with S in μV/K:

| T (K) | Net doping per cm³ | Fermi level into the band (eV) | S xx | S yy | S zz | Mean S | Mean S in the second model | σ/τ (S/(m s)) |
| --- | --- | --- | --- | --- | --- | --- | --- | --- |
| 300 | 10¹⁷ | −0.211 | −848 | −848 | −839 | −847 | −808 | 4.12×10¹⁴ |
| 300 | 3×10¹⁷ | −0.183 | −753 | −754 | −744 | −753 | −713 | 1.23×10¹⁵ |
| 300 | 10¹⁸ | −0.152 | −649 | −650 | −640 | −649 | −609 | 4.11×10¹⁵ |
| 300 | 3×10¹⁸ | −0.123 | −555 | −555 | −546 | −554 | −515 | 1.23×10¹⁶ |
| 300 | 10¹⁹ | −0.092 | −451 | −451 | −442 | −450 | −411 | 4.09×10¹⁶ |
| 300 | 3×10¹⁹ | −0.063 | −356 | −356 | −347 | −355 | −317 | 1.21×10¹⁷ |
| 300 | 10²⁰ | −0.030 | −252 | −251 | −242 | −250 | −214 | 3.90×10¹⁷ |
| 300 | 3×10²⁰ | +0.002 | −153 | −152 | −142 | −151 | −120 | 1.05×10¹⁸ |
| 300 | 10²¹ | +0.050 | −25 | −25 | −11 | −21 | −4 | 2.20×10¹⁸ |
| 600 | 10¹⁷ | −0.467 | −866 | −864 | −858 | −863 | −847 | 2.12×10¹⁴ |
| 600 | 3×10¹⁷ | −0.410 | −772 | −770 | −763 | −768 | −752 | 6.37×10¹⁴ |
| 600 | 10¹⁸ | −0.348 | −668 | −666 | −659 | −664 | −649 | 2.12×10¹⁵ |
| 600 | 3×10¹⁸ | −0.291 | −573 | −571 | −564 | −570 | −554 | 6.36×10¹⁵ |
| 600 | 10¹⁹ | −0.229 | −469 | −467 | −460 | −466 | −450 | 2.11×10¹⁶ |
| 600 | 3×10¹⁹ | −0.172 | −374 | −372 | −365 | −370 | −355 | 6.28×10¹⁶ |
| 600 | 10²⁰ | −0.107 | −268 | −266 | −259 | −264 | −249 | 2.03×10¹⁷ |
| 600 | 3×10²⁰ | −0.045 | −167 | −165 | −157 | −163 | −149 | 5.49×10¹⁷ |
| 600 | 10²¹ | +0.040 | −37 | −31 | −23 | −28 | −20 | 1.19×10¹⁸ |
| 900 | 10¹⁷ | −0.728 | −888 | −873 | −867 | −870 | −862 | 1.40×10¹⁴ |
| 900 | 3×10¹⁷ | −0.643 | −793 | −778 | −772 | −776 | −767 | 4.21×10¹⁴ |
| 900 | 10¹⁸ | −0.549 | −690 | −674 | −668 | −672 | −663 | 1.40×10¹⁵ |
| 900 | 3×10¹⁸ | −0.464 | −595 | −580 | −573 | −577 | −568 | 4.21×10¹⁵ |
| 900 | 10¹⁹ | −0.370 | −491 | −476 | −469 | −473 | −465 | 1.40×10¹⁶ |
| 900 | 3×10¹⁹ | −0.284 | −396 | −381 | −374 | −378 | −369 | 4.16×10¹⁶ |
| 900 | 10²⁰ | −0.189 | −291 | −275 | −268 | −272 | −264 | 1.34×10¹⁷ |
| 900 | 3×10²⁰ | −0.096 | −194 | −174 | −167 | −171 | −163 | 3.66×10¹⁷ |
| 900 | 10²¹ | +0.028 | −85 | −46 | −37 | −41 | −37 | 8.19×10¹⁷ |

With four different tenths of the k-points left out of the fit, the mean S at 300 K and 10¹⁹ electrons per cm³ is −449.9, −450.1, −449.7 and −449.9.

### Limits

The error bar on a Seebeck coefficient from the bands alone is its largest change when a tenth of the k-points is left out of the fit. That covers the sampling alone, and not the functional or the model. Spin–orbit coupling is left out of S4, though heavy elements make up much of a band edge in the run that relaxed the cell, so that side's mass is uncertain. No power factor is given for holes. The holes' conductivity mass is over 3 electron masses, so they would go only about an atomic spacing between collisions, and band transport doesn't describe them. No power factor is given for electrons. The electrons' conductivity mass is over 3 electron masses, so they would go only about an atomic spacing between collisions, and band transport doesn't describe them. The holes are so heavy that they may hop, and the Seebeck coefficient of a band then doesn't apply. The electrons are so heavy that they may hop, and the Seebeck coefficient of a band then doesn't apply. The bands are taken as rigid, and as they are at 0 K. Whether the crystal can be doped so far, or survives these temperatures, isn't decided here.
